# Simulated properties of Yb4Pb3Se3N12, polymorph S26

The nominal charges in Yb4Pb3Se3N12 are Yb +3, Pb +4, Se +4 and N -3. A structure search gave the polymorphs and their orderings their names. “The learned potential” is the interatomic potential of that search. Our DFT code, like VASP, is a plane-wave DFT code. r²SCAN+EpsX is a hybrid whose share of exact exchange is set by the crystal's calculated ε∞. These logs supplement a report on the compound, whose other calculations supply the inputs that aren't derived here.

S26, an ordered state, as partly relaxed in r²SCAN+rVV10 with no U, in fractional coordinates:
P1; a 3.904, b 4.705, c 25.923, α 90.5, β 90.3, γ 90.1
Yb 0.775 0.033 0.143
Yb 0.254 0.023 0.852
Yb 0.272 0.530 0.099
Yb 0.756 0.525 0.899
Pb 0.776 0.539 0.237
Pb 0.273 0.025 0.003
Pb 0.253 0.520 0.760
Se 0.753 0.003 0.763
Se 0.277 0.049 0.229
Se 0.771 0.524 0.010
N 0.654 0.226 0.621
N 0.156 0.854 0.371
N 0.755 0.026 0.894
N 0.274 0.027 0.095
N 0.626 0.192 0.455
N 0.123 0.872 0.538
N 0.275 0.677 0.541
N 0.776 0.386 0.449
N 0.255 0.520 0.854
N 0.775 0.536 0.146
N 0.305 0.671 0.357
N 0.811 0.404 0.636
Yb has 4 N at 2.24–2.37 Å; Pb has 1 N at 2.36–2.43 Å; N–N contacts of 1.10 Å.
By those neighbours, the Yb polyhedra share corners and edges with one another and form sheets; no two Pb share an anion; no two Se share an anion. All the bonds between cations and anions together form isolated groups and sheets.

A calculation below may use another cell or other axes, or relax the structure again.

## Magnetism of Yb4Pb3Se3N12, polymorph S26

These runs look for the magnetic ground state. They fix a Hubbard U, try several fillings of the open shells, and go on to compare spin orders where there are any to compare.

Starting structure, polymorph S26, from a relaxation in r²SCAN+rVV10 that didn't meet its tolerances
atoms  volume (Å³ an atom)
22     21.643

Our DFT code, linear response in r²SCAN+U, polymorph S26, in a first state, with U in = Yb 4.0 eV, cell repeated 2×2×1
Crystal: 88 atoms, lattice volume = 1904.571 Å³
The response gave no U.

Mean energy of the shell's filled levels (eV), polymorph S26, and the U at which r²SCAN+U meets HSE06: U in + (HSE06 − at U in) / (at U in + 1 − at U in)
element  measured from                      HSE06  at U in  at U in + 1  U (eV)
Yb       the mean of the filled N p levels  0.077  0.34     -0.387       4.36

Our DFT code, linear response in r²SCAN+U, polymorph S26, in the lowest state of the search below, with U in = Yb 4.36 eV, cell repeated 2×2×1
Crystal: 88 atoms, lattice volume = 1904.571 Å³
The response gave no U.

Mean energy of the shell's filled levels (eV), polymorph S26, and the U at which r²SCAN+U meets HSE06: U in + (HSE06 − at U in) / (at U in + 1 − at U in)
element  measured from                      HSE06  at U in  at U in + 1  U (eV)
Yb       the mean of the filled N p levels  0.078  0.029    -0.699       4.29

U by element, polymorph S26. The U used comes from the state before the last search, as the mean over that element's sites, and the last column is how far it moves when recalculated in that search's lowest state
element  U used (eV)  from              change (eV)
Yb       4.36         matched to HSE06  -0.07

Occupation-matrix control in r²SCAN+U, polymorph S26, Yb with 13 electrons: 11 of 11 starts converged (its two orbital bases give 11 distinct high-spin fillings), and the lowest 10 are listed.

start                                                                                     above lowest (eV an ion)  gap (eV)  moments (μB)
↑ x3 y3 z3 x(y2-z2) y(z2-x2) z(x2-y2) xyz, ↓ y3 z3 x(y2-z2) y(z2-x2) z(x2-y2) xyz         0.0000                    0.06      Yb |m| 0.93 to 0.98
↑ x3 y3 z3 x(y2-z2) y(z2-x2) z(x2-y2) xyz, ↓ x3 z3 x(y2-z2) y(z2-x2) z(x2-y2) xyz         0.0000                    0.06      Yb |m| 0.93 to 0.98
↑ z3 xz2 yz2 z(x2-y2) xyz x(x2-3y2) y(3x2-y2), ↓ z3 xz2 yz2 z(x2-y2) xyz x(x2-3y2)        0.0000                    0.06      Yb |m| 0.93 to 0.98
↑ z3 xz2 yz2 z(x2-y2) xyz x(x2-3y2) y(3x2-y2), ↓ z3 yz2 z(x2-y2) xyz x(x2-3y2) y(3x2-y2)  0.0583                    0.04      Yb |m| 0.93 to 0.99
↑ x3 y3 z3 x(y2-z2) y(z2-x2) z(x2-y2) xyz, ↓ x3 y3 z3 y(z2-x2) z(x2-y2) xyz               0.0587                    0.04      Yb |m| 0.93 to 0.99
↑ x3 y3 z3 x(y2-z2) y(z2-x2) z(x2-y2) xyz, ↓ x3 y3 z3 x(y2-z2) z(x2-y2) xyz               0.0587                    0.04      Yb |m| 0.93 to 0.99
↑ z3 xz2 yz2 z(x2-y2) xyz x(x2-3y2) y(3x2-y2), ↓ z3 xz2 z(x2-y2) xyz x(x2-3y2) y(3x2-y2)  0.0588                    0.04      Yb |m| 0.93 to 0.99
↑ x3 y3 z3 x(y2-z2) y(z2-x2) z(x2-y2) xyz, ↓ x3 y3 z3 x(y2-z2) y(z2-x2) xyz               0.0903                    0.00      Yb |m| 0.93 to 1.00
↑ x3 y3 z3 x(y2-z2) y(z2-x2) z(x2-y2) xyz, ↓ x3 y3 x(y2-z2) y(z2-x2) z(x2-y2) xyz         0.0958                    0.04      Yb |m| 0.92 to 0.98
↑ x3 y3 z3 x(y2-z2) y(z2-x2) z(x2-y2) xyz, ↓ x3 y3 z3 x(y2-z2) y(z2-x2) z(x2-y2)          0.1039                    0.03      Yb |m| 0.94 to 1.00

The routes to the ground state at that U, polymorph S26. Each is named for its start, which the run is free to leave. The fillings tried have the nominal charge's count of electrons, or one within an electron of it. Where none of them beat the state that the search began with, an element's lowest filling is that state's
route                          E (eV)         gap (eV)  moments (μB)
lowest of all                  -112050.67194  0.095     Yb +0.97,-0.97,-0.95,+0.96
each element's lowest filling  -112050.67002  0.056     Yb +0.96,+0.98,+0.93,+0.96
Our code's search              -112050.67194  0.095     Yb +0.97,-0.97,-0.95,+0.96
U-ramping                      not converged            none

Unlike fillings after relaxation of the cell and atoms in r²SCAN+U+D4, polymorph S26. The spin orders are calculated on filling 1
state      atoms  volume (Å³ an atom)  space group  E (eV)         gap (eV)  moments (μB)
filling 1  22     21.83                P1           -112052.4796   0.49      Yb +0.97,+0.97,+0.97,+0.97
filling 2  22     21.878               P1           -112052.47917  0.49      Yb +0.97,+0.97,+0.97,+0.97

The primitive cell to which the supercells and wavevectors below refer, and its spins, polymorph S26
a =   3.8854   0.0013   0.0112  (Å; length 3.885)
b =  -0.0010   4.6940  -0.1302  (Å; length 4.696)
c =  -0.1372  -0.7775  26.3539  (Å; length 26.366)
element  fractional position   moment (μB)
Yb       0.7481 0.0747 0.1387  +0.97
Yb       0.2445 0.9826 0.8547  +0.97
Yb       0.2474 0.5610 0.0953  +0.97
Yb       0.7451 0.4964 0.9000  +0.96

Collinear spin orders in r²SCAN+U, polymorph S26, with the occupation matrices held (which in tests changed such energies by up to about a third): the lowest 14 of 42, each against parallel spins in its own supercell (rows of the matrix on the primitive cell)
supercell    spins         above parallel (meV a primitive cell)  gap (eV)
100/011/002  uduududd      -5.279                                 0.21
100/011/002  uuuddddu      -5.221                                 0.21
100/011/002  uudddduu      -5.165                                 0.20
100/011/002  udduduud      -5.161                                 0.21
101/011/002  uuuddddu      -4.740                                 0.21
100/010/001  uddu          -4.739                                 0.59
101/011/002  uuuudddd      -4.732                                 0.21
100/011/002  uuuudddd      -4.731                                 0.21
101/011/003  uududduuddud  -4.711                                 0.43
100/010/001  uudd          -4.707                                 0.60
101/011/003  udduudddduuu  -4.706                                 0.43
100/011/003  uududduududd  -4.705                                 0.19
100/011/002  ududdudu      -4.704                                 0.20
100/011/003  uududduuuudd  -4.694                                 0.19

The order that is called the lowest from here on, polymorph S26
uduududd in 100/011/002

Orders of polymorph S26 that are left out of that ranking and of the fit
supercell    spins  above parallel (meV a primitive cell)  why
100/010/001  uudu   -1.176                                 It lies far off the others' fit, as when an f shell's orbitals turn.
100/010/001  uddd   -1.113                                 It lies far off the others' fit, as when an f shell's orbitals turn.
100/010/001  uduu   -3.556                                 It lies far off the others' fit, as when an f shell's orbitals turn.
100/010/001  uuud   -3.630                                 It lies far off the others' fit, as when an f shell's orbitals turn.

Our DFT code, HSE06, polymorph S26, the lowest order, run in supercell 100/011/002
Crystal: 44 atoms, lattice volume = 960.516 Å³
Magnetization: 0.0000 μB (246.0000 up, 246.0000 down)
Absolute magnetization: 8.1779 μB (∫|ρ↑−ρ↓|, with the PAW one-centre terms)
E sigma→0 (E₀):  -223871.518877 eV

Our DFT code, HSE06, polymorph S26, a rival (uuuddddu in 100/011/002), run in supercell 100/011/002
Crystal: 44 atoms, lattice volume = 960.516 Å³
Magnetization: 0.0000 μB (246.0000 up, 246.0000 down)
Absolute magnetization: 8.1742 μB (∫|ρ↑−ρ↓|, with the PAW one-centre terms)
E sigma→0 (E₀):  -223871.518774 eV

That rival above the lowest order, polymorph S26. It is the closest among the orders that fit one supercell with the lowest, kept their moments before the hybrid and differ from it in the fitted pairs' alignments. The hybrid's difference is rounded to a hundredth of a meV
functional  meV a primitive cell
r²SCAN+U    0.058
HSE06       0.050

The lowest order after its own relaxation in r²SCAN+U+D4, polymorph S26. A supercell has its own k-mesh, so this energy doesn't compare with the primitive cell's
state         atoms  volume (Å³ an atom)  space group  E (eV)         gap (eV)  moments (μB)
lowest order  44     21.847               P1           -224104.81401  0.373     Yb +0.97,-0.97,+0.97,+0.96,-0.97,+0.97,-0.97,-0.96



Our DFT code, the run with spin–orbit coupling, polymorph S26. Fully relativistic potentials give this energy a zero of its own.
r²SCAN+U gives a shell that isn't half full too little orbital moment, in an f shell by several times, so its orbital and total moments here are unreliable
Magnetization: |M| = 0.0000 μB,  M = (+0.0000, +0.0000, +0.0000) μB
E sigma→0 (E₀):  -223689.503377 eV
--- Hubbard shell moments (per corrected site; Tr N in electrons; μ in μ_B) ---
  shell 0 (Yb): Tr N=13.0070  μ_S=(+0.8724, -0.0000, -0.0000)  μ_L=(+0.5928, +0.0001, -0.0000)  μ=(+1.4652, +0.0001, -0.0000)
  shell 1 (Yb): Tr N=13.0057  μ_S=(-0.8718, -0.0001, -0.0002)  μ_L=(-0.5818, -0.0018, -0.0004)  μ=(-1.4536, -0.0019, -0.0006)
  shell 2 (Yb): Tr N=13.0087  μ_S=(+0.8714, -0.0000, -0.0000)  μ_L=(+0.6041, +0.0000, -0.0001)  μ=(+1.4755, +0.0000, -0.0001)
  shell 3 (Yb): Tr N=13.0101  μ_S=(+0.8698, -0.0002, +0.0001)  μ_L=(+0.6217, -0.0045, +0.0007)  μ=(+1.4915, -0.0047, +0.0008)
  shell 4 (Yb): Tr N=13.0070  μ_S=(-0.8724, +0.0000, +0.0000)  μ_L=(-0.5928, -0.0001, +0.0000)  μ=(-1.4652, -0.0001, +0.0000)
  (the other shells' lines are left out)

Our DFT code, high-frequency dielectric tensor by linear response in HSE06, polymorph S26, and the hybrid's share of exact exchange
  6.715   -0.002    0.011
 -0.002    7.899   -0.121
  0.012   -0.121    2.781
3 / trace = 3 / 17.395 = 0.172
Our DFT code warned that the k-mesh looks too coarse for this response.

### Limits

An order is the lowest only among the collinear ones that were tried, and on the one state of the open shells that they started from. Any temperature is for classical spins with fitted couplings. For an open f shell that isn't half filled, those leave out the shell's large anisotropy, and the temperature is no prediction.

## Charges and bonding of Yb4Pb3Se3N12 in polymorph S26

It is one ordered structure, in space group P1.

Bader's analysis divides space at the surfaces across which the electron density has no gradient, so that each nucleus has a basin. The basins were found in the density of all electrons, rebuilt from the projector-augmented waves, with the weights of Yu and Trinkle in critic2. The smooth valence density was then added up in them, since a grid can't resolve the cusps at the nuclei.

The cell has 22 atoms, and these vectors in Å, which fix the axes x, y and z and all fractional coordinates: a₁ = (3.9043, -0.0019, 0.0055); a₂ = (-0.0050, 4.7046, -0.0166); a₃ = (-0.1747, -0.1533, 25.9223). The density is that of r²SCAN+rVV10 in VASP at 600 eV, on a 9×7×2 mesh of k-points, and is tabulated on a grid of 60×72×384 points. A Hubbard U − J of 5.5 eV on the f shell of Yb is added, as calculated in VASP for this composition, chosen within the range tried to match HSE06's moment, and the structure is kept as it was relaxed, without a U and with the relaxation's own spins. That relaxation ended with no gap. The spins are in the lowest collinear order that was found for a cell of 22 atoms, with opposed sublattices.

```
       N       E                     dE             d eps       ncg     rms          rms(c)
DAV:   1    -0.468559728043E+03   -0.46856E+03   -0.12541E-04 64905   0.643E-02    0.952E-02
DAV:   2    -0.468559727117E+03    0.92627E-06   -0.10822E-05 43215   0.291E-02    0.883E-02
DAV:   3    -0.468559726714E+03    0.40274E-06   -0.10358E-05 32880   0.763E-02    0.556E-02
DAV:   4    -0.468559732364E+03   -0.56498E-05   -0.65405E-06 33450   0.572E-02    0.294E-02
DAV:   5    -0.468559726110E+03    0.62544E-05   -0.11548E-05 31200   0.764E-02
   1 F= -.46855973E+03 E0= -.46855859E+03  d E =-.227119E-02  mag=     0.0037
```

This is critic2's table, with the atoms in order of atomic number. Volumes are in bohr³, each of 0.14818 Å³. The last column has the valence electrons in each basin, and the columns cp, ncp and mult, which label the sites, aren't used. Nor are Pop and Lap, the sums of the whole density and its Laplacian, which the cusps spoil.

```
* Integrated atomic properties
# Integrable properties 1 to 4
# Id   cp   ncp   Name  Z   mult     Volume            Pop             Lap          electrons
  1    1    1      N    7   --   1.53360835E+02  7.03190897E+00  3.38497908E-03  5.04965861E+00
  2    2    2      N    7   --   1.49657555E+02  6.90400385E+00 -3.14820198E-02  4.93695206E+00
  3    3    3      N    7   --   1.19244135E+02  8.78148778E+00  1.54905760E+00  6.79732575E+00
  4    4    4      N    7   --   1.06845987E+02  8.76615698E+00  3.53281429E+00  6.78500473E+00
  5    5    5      N    7   --   1.40037386E+02  6.97691152E+00 -1.37567800E-03  4.99496886E+00
  6    6    6      N    7   --   1.40161920E+02  6.90570161E+00 -2.01521353E-03  4.92417637E+00
  7    7    7      N    7   --   1.43877113E+02  7.05068258E+00  5.31919363E-03  5.07564183E+00
  8    8    8      N    7   --   1.42366089E+02  6.98453213E+00  7.45445216E-03  5.00500546E+00
  9    9    9      N    7   --   1.11305930E+02  8.76177241E+00  4.77611314E-01  6.77066889E+00
  10   10   10     N    7   --   1.04639981E+02  8.75446371E+00  1.35796986E+00  6.77117789E+00
  11   11   11     N    7   --   1.46796973E+02  7.06594236E+00 -6.48813806E-02  5.07932256E+00
  12   12   12     N    7   --   1.49337287E+02  6.98599162E+00 -1.40788699E-02  4.96699633E+00
  13   13   13     Se   34  --   2.39288396E+02  3.73574955E+01 -3.54810401E-01  7.04489045E+00
  14   14   14     Se   34  --   2.32476251E+02  3.36992932E+01 -5.59997734E-02  7.08020639E+00
  15   15   15     Se   34  --   1.99106553E+02  3.57985437E+01 -3.75077837E-02  7.14832013E+00
  16   16   16     Yb   70  --   9.07157883E+01  6.47431040E+01 -1.41261691E-01  2.20801715E+01
  17   17   17     Yb   70  --   9.04339798E+01  6.69006245E+01  3.34050072E-01  2.21033010E+01
  18   18   18     Yb   70  --   9.14956466E+01  6.78386752E+01 -2.84431084E+00  2.20652887E+01
  19   19   19     Yb   70  --   1.00411466E+02  6.45668396E+01 -1.30967329E+00  2.20779180E+01
  20   20   20     Pb   82  --   1.97924049E+02  7.86142873E+01 -1.16706104E+00  1.50617258E+01
  21   21   21     Pb   82  --   1.66252262E+02  7.98869727E+01 -1.37107105E+00  1.50918012E+01
  22   22   22     Pb   82  --   1.97439363E+02  7.93002478E+01  1.27867288E-01  1.50894839E+01
------------------------------------------------------------------------------------------------
  Sum                            3.21317494E+03  6.99675639E+02 -1.23602795E-11  2.22000007E+02
```

critic2 took 3.2 s, reading the grids included, with 16 threads (AMD EPYC).

The basins hold 222.000 of the cell's 222 valence electrons, and fill 476.14 of its 476.14 Å³. An atom's charge is the valence count that the calculation gives it, less the electrons N in its basin. Its radius is that of a sphere of the basin's volume.

The moments are sums of VASP's spin density in soft-edged spheres round the atoms, as large as can be without overlapping (radii Yb 1.02 Å). They miss the spin between the spheres, so they can lie below VASP's projected moments.

| Site | Atoms | Fractional position | Valence | N | Charge (e) | Volume (Å³) | Radius (Å) | Moment in a sphere (μB) |
| --- | --- | --- | --- | --- | --- | --- | --- | --- |
| Yb1 | 1 | 0.775 0.033 0.143 | 24 | 22.080 | +1.920 | 13.44 | 1.48 | +0.98 |
| Yb2 | 1 | 0.254 0.023 0.852 | 24 | 22.103 | +1.897 | 13.40 | 1.47 | -0.99 |
| Yb3 | 1 | 0.272 0.530 0.099 | 24 | 22.065 | +1.935 | 13.56 | 1.48 | -0.98 |
| Yb4 | 1 | 0.756 0.525 0.899 | 24 | 22.078 | +1.922 | 14.88 | 1.53 | +0.98 |
| Pb1 | 1 | 0.776 0.539 0.237 | 16 | 15.062 | +0.938 | 29.33 | 1.91 | 0.00 |
| Pb2 | 1 | 0.273 0.025 0.003 | 16 | 15.092 | +0.908 | 24.64 | 1.81 | 0.00 |
| Pb3 | 1 | 0.253 0.520 0.760 | 16 | 15.089 | +0.911 | 29.26 | 1.91 | 0.00 |
| Se1 | 1 | 0.753 0.003 0.763 | 6 | 7.045 | -1.045 | 35.46 | 2.04 | 0.00 |
| Se2 | 1 | 0.277 0.049 0.229 | 6 | 7.080 | -1.080 | 34.45 | 2.02 | 0.00 |
| Se3 | 1 | 0.771 0.524 0.010 | 6 | 7.148 | -1.148 | 29.50 | 1.92 | 0.00 |
| N1 | 1 | 0.654 0.226 0.621 | 5 | 5.050 | -0.050 | 22.73 | 1.76 | 0.00 |
| N2 | 1 | 0.156 0.854 0.371 | 5 | 4.937 | +0.063 | 22.18 | 1.74 | 0.00 |
| N3 | 1 | 0.755 0.026 0.894 | 5 | 6.797 | -1.797 | 17.67 | 1.62 | 0.00 |
| N4 | 1 | 0.274 0.027 0.095 | 5 | 6.785 | -1.785 | 15.83 | 1.56 | 0.00 |
| N5 | 1 | 0.626 0.192 0.455 | 5 | 4.995 | +0.005 | 20.75 | 1.70 | 0.00 |
| N6 | 1 | 0.123 0.872 0.538 | 5 | 4.924 | +0.076 | 20.77 | 1.71 | 0.00 |
| N7 | 1 | 0.275 0.677 0.541 | 5 | 5.076 | -0.076 | 21.32 | 1.72 | 0.00 |
| N8 | 1 | 0.776 0.386 0.449 | 5 | 5.005 | -0.005 | 21.10 | 1.71 | 0.00 |
| N9 | 1 | 0.255 0.520 0.854 | 5 | 6.771 | -1.771 | 16.49 | 1.58 | 0.00 |
| N10 | 1 | 0.775 0.536 0.146 | 5 | 6.771 | -1.771 | 15.51 | 1.55 | 0.00 |
| N11 | 1 | 0.305 0.671 0.357 | 5 | 5.079 | -0.079 | 21.75 | 1.73 | 0.00 |
| N12 | 1 | 0.811 0.404 0.636 | 5 | 4.967 | +0.033 | 22.13 | 1.74 | 0.00 |

For an error bar the charges were found again in r²SCAN+U with lighter settings: 500 eV, a 3×2×1 mesh, a grid of 48×60×320 points and no rVV10.

```
* Integrated atomic properties
# Integrable properties 1 to 4
# Id   cp   ncp   Name  Z   mult     Volume            Pop             Lap          electrons
  1    1    1      N    7   --   1.54205288E+02  7.03307161E+00 -5.51780375E-02  5.08098278E+00
  2    2    2      N    7   --   1.51279466E+02  6.98439455E+00 -8.04253876E-02  5.02215009E+00
  3    3    3      N    7   --   1.19570462E+02  8.78409896E+00  1.47624874E-01  6.80922859E+00
  4    4    4      N    7   --   1.07191780E+02  8.76931630E+00 -4.72003000E+00  6.79737504E+00
  5    5    5      N    7   --   1.39848390E+02  6.94656596E+00  3.47055765E-02  4.98396780E+00
  6    6    6      N    7   --   1.41277965E+02  7.00579712E+00  4.20141833E-02  4.98754152E+00
  7    7    7      N    7   --   1.42725914E+02  7.02472999E+00 -1.94416106E-02  5.01232551E+00
  8    8    8      N    7   --   1.42465197E+02  6.99760822E+00 -5.36754376E-02  5.01598602E+00
  9    9    9      N    7   --   1.11218503E+02  8.75800536E+00 -2.10880155E-01  6.77468884E+00
  10   10   10     N    7   --   1.04874978E+02  8.78185855E+00 -8.55695966E+00  6.78114606E+00
  11   11   11     N    7   --   1.45551405E+02  6.94741647E+00  3.94800370E-02  4.99469424E+00
  12   12   12     N    7   --   1.49121969E+02  6.93770149E+00 -1.30401633E-02  4.93656595E+00
  13   13   13     Se   34  --   2.39317616E+02  3.52279796E+01 -5.83626083E-01  7.06434058E+00
  14   14   14     Se   34  --   2.32542381E+02  3.42403824E+01 -2.58340119E-01  7.09624273E+00
  15   15   15     Se   34  --   1.99662026E+02  3.36376912E+01  4.38301868E-02  7.16916938E+00
  16   16   16     Yb   70  --   9.05103604E+01  7.80521249E+01  7.55570661E+00  2.20665870E+01
  17   17   17     Yb   70  --   9.03102146E+01  6.20061926E+01  7.98251092E-02  2.20949636E+01
  18   18   18     Yb   70  --   9.12888693E+01  7.17623642E+01  2.93140967E+00  2.20530567E+01
  19   19   19     Yb   70  --   1.00631733E+02  6.22595955E+01 -3.14663749E-01  2.20773891E+01
  20   20   20     Pb   82  --   1.97326922E+02  7.74262675E+01  1.58371546E+00  1.50437511E+01
  21   21   21     Pb   82  --   1.65195116E+02  7.75971809E+01  2.30127899E+00  1.50628696E+01
  22   22   22     Pb   82  --   1.97058389E+02  7.84150942E+01  1.06669707E-01  1.50749761E+01
------------------------------------------------------------------------------------------------
  Sum                            3.21317494E+03  7.01595438E+02 -1.63222907E-11  2.21999998E+02
```

critic2 took 3.7 s, reading the grids included, with 16 threads (AMD EPYC).

Then they were found with those settings in the hybrid HSE06, with no U.

```
       N       E                     dE             d eps       ncg     rms          rms(c)
DAV:   1    -0.181661374344E+03   -0.18166E+03   -0.10813E+01  3304   0.361E+01    0.269E+01
DAV:   2    -0.181654894875E+03    0.64795E-02   -0.93852E-01  3528   0.846E+00    0.284E+01
DAV:   3    -0.181592388004E+03    0.62507E-01   -0.24485E-01  3852   0.402E+00    0.226E+01
DAV:   4    -0.181571264201E+03    0.21124E-01   -0.80370E-02  3784   0.226E+00    0.172E+01
DAV:   5    -0.181562460811E+03    0.88034E-02   -0.21724E-02  3376   0.124E+00    0.127E+01
DAV:   6    -0.181559154707E+03    0.33061E-02   -0.69805E-03  2524   0.785E-01    0.939E+00
DAV:   7    -0.181557750636E+03    0.14041E-02   -0.25548E-03  1864   0.525E-01    0.697E+00
DAV:   8    -0.181557099863E+03    0.65077E-03   -0.12073E-03  1692   0.395E-01    0.518E+00
DAV:   9    -0.181556791198E+03    0.30867E-03   -0.71079E-04  1328   0.324E-01    0.386E+00
DAV:  10    -0.181556639864E+03    0.15133E-03   -0.52332E-04  1292   0.272E-01    0.288E+00
DAV:  11    -0.181556574697E+03    0.65167E-04   -0.48293E-04  1260   0.242E-01    0.214E+00
DAV:  12    -0.181556565942E+03    0.87557E-05   -0.56123E-04  1280   0.221E-01    0.161E+00
DAV:  13    -0.181556560221E+03    0.57205E-05   -0.36104E-04  1188   0.213E-01    0.121E+00
DAV:  14    -0.181556570186E+03   -0.99650E-05   -0.37027E-04  1200   0.188E-01
   1 F= -.18155657E+03 E0= -.18155657E+03  d E =-.478803E-06  mag=     0.0000
```

```
* Integrated atomic properties
# Integrable properties 1 to 4
# Id   cp   ncp   Name  Z   mult     Volume            Pop             Lap          electrons
  1    1    1      N    7   --   1.54405507E+02  7.03014144E+00 -5.94814246E-02  5.07849405E+00
  2    2    2      N    7   --   1.51504690E+02  6.98242126E+00 -7.84478904E-02  5.02141729E+00
  3    3    3      N    7   --   1.20387351E+02  8.81097170E+00  2.36320232E-01  6.83477855E+00
  4    4    4      N    7   --   1.07733413E+02  8.79132429E+00 -4.64987961E+00  6.81893424E+00
  5    5    5      N    7   --   1.39903107E+02  6.94708458E+00  4.02889131E-02  4.98527480E+00
  6    6    6      N    7   --   1.41318256E+02  7.00630285E+00  3.94917356E-02  4.98864254E+00
  7    7    7      N    7   --   1.42711306E+02  7.02415271E+00 -2.36275608E-02  5.01233685E+00
  8    8    8      N    7   --   1.42469147E+02  6.99701451E+00 -5.44326632E-02  5.01622030E+00
  9    9    9      N    7   --   1.11737306E+02  8.78154747E+00 -3.33140912E-01  6.79693031E+00
  10   10   10     N    7   --   1.05414856E+02  8.80425636E+00 -8.92837523E+00  6.80339328E+00
  11   11   11     N    7   --   1.45890787E+02  6.94971359E+00  4.64934298E-02  4.99820588E+00
  12   12   12     N    7   --   1.49414346E+02  6.94085775E+00 -1.17446668E-02  4.94007188E+00
  13   13   13     Se   34  --   2.40544655E+02  3.52485276E+01 -6.77729749E-01  7.08260617E+00
  14   14   14     Se   34  --   2.33666207E+02  3.42558684E+01 -3.46651579E-01  7.11209124E+00
  15   15   15     Se   34  --   2.00802425E+02  3.36513409E+01 -1.40420711E-02  7.18194605E+00
  16   16   16     Yb   70  --   9.03993718E+01  7.80390519E+01  7.72222958E+00  2.20548008E+01
  17   17   17     Yb   70  --   9.02837140E+01  6.19971483E+01  7.73397662E-02  2.20852502E+01
  18   18   18     Yb   70  --   9.11201298E+01  7.17476573E+01  2.94913270E+00  2.20392937E+01
  19   19   19     Yb   70  --   1.00365639E+02  6.22464269E+01 -3.19280829E-01  2.20635143E+01
  20   20   20     Pb   82  --   1.95204704E+02  7.73960725E+01  1.79434957E+00  1.50145568E+01
  21   21   21     Pb   82  --   1.63032718E+02  7.75611181E+01  2.27578820E+00  1.50268447E+01
  22   22   22     Pb   82  --   1.94865312E+02  7.83855190E+01  3.15400057E-01  1.50443944E+01
------------------------------------------------------------------------------------------------
  Sum                            3.21317494E+03  7.01594519E+02 -6.06364958E-12  2.21999998E+02
```

The error bar is the root of the sum of the squares of the two changes in each element's mean. It covers the settings and the choice between these two functionals, and not the choice of how to divide space.

| Element | First run (e) | Lighter settings (e) | HSE06 (e) | ± |
| --- | --- | --- | --- | --- |
| Yb | +1.918 | +1.927 | +1.939 | 0.015 |
| Pb | +0.919 | +0.939 | +0.971 | 0.038 |
| Se | -1.091 | -1.110 | -1.126 | 0.024 |
| N | -0.596 | -0.600 | -0.608 | 0.009 |

Hirshfeld's rule divides space otherwise. It shares the density at each point among the atoms in proportion to their free, neutral densities, and usually gives smaller charges. Here it was applied to the smooth valence density of the first run.

```
* Integrated atomic properties
# Integrable properties 1 to 4
# Id   cp   ncp   Name  Z   mult     Volume            Pop             Lap          electrons
  1    1    1      N    7   --   1.49197524E+02  6.97657831E+00 -2.69952252E-02  4.99420895E+00
  2    2    2      N    7   --   1.46260149E+02  6.95606828E+00 -3.59880129E-02  4.98912691E+00
  3    3    3      N    7   --   6.59322584E+01  7.57296286E+00 -1.74382434E+00  5.59429753E+00
  4    4    4      N    7   --   6.07037259E+01  7.53996409E+00 -1.84305539E+00  5.56204829E+00
  5    5    5      N    7   --   1.40870529E+02  6.97898090E+00  2.64626737E-03  4.99703851E+00
  6    6    6      N    7   --   1.42159379E+02  6.97917556E+00  6.78877819E-03  4.99782194E+00
  7    7    7      N    7   --   1.42039640E+02  6.97613764E+00 -1.12051842E-02  5.00092586E+00
  8    8    8      N    7   --   1.41349004E+02  6.98121739E+00 -7.58377305E-03  5.00169120E+00
  9    9    9      N    7   --   6.08404489E+01  7.53759472E+00 -1.81133456E+00  5.55040669E+00
  10   10   10     N    7   --   5.98676173E+01  7.53443383E+00 -1.83056472E+00  5.55443906E+00
  11   11   11     N    7   --   1.37814047E+02  6.98082356E+00 -1.23700356E-01  4.99407553E+00
  12   12   12     N    7   --   1.41972106E+02  7.01288531E+00 -1.15512660E-01  4.99399357E+00
  13   13   13     Se   34  --   1.81280396E+02  3.65709913E+01 -9.96750984E-01  6.28333510E+00
  14   14   14     Se   34  --   1.75923402E+02  3.28792945E+01 -1.02427531E+00  6.28675591E+00
  15   15   15     Se   34  --   1.46212400E+02  3.48517685E+01 -1.21709289E+00  6.23507948E+00
  16   16   16     Yb   70  --   1.51052202E+02  6.61870859E+01  2.12589944E+00  2.34964451E+01
  17   17   17     Yb   70  --   1.54161794E+02  6.83581223E+01  2.09160872E+00  2.35345667E+01
  18   18   18     Yb   70  --   1.51119103E+02  6.92735005E+01  2.12506640E+00  2.34741415E+01
  19   19   19     Yb   70  --   1.69881081E+02  6.59704706E+01  2.05439761E+00  2.34626131E+01
  20   20   20     Pb   82  --   2.51519814E+02  7.92326789E+01  8.85177832E-01  1.56784981E+01
  21   21   21     Pb   82  --   1.91957354E+02  8.04367436E+01  6.57709120E-01  1.56427934E+01
  22   22   22     Pb   82  --   2.51060973E+02  7.98881605E+01  8.38589240E-01  1.56757041E+01
------------------------------------------------------------------------------------------------
  Sum                            3.21317494E+03  6.99675639E+02  7.52204299E-10  2.22000007E+02
```

critic2 took 5.4 s, reading the grids included, with 16 threads (AMD EPYC).

| Element | Valence | Mean N | Hirshfeld charge (e) | Bader charge (e) |
| --- | --- | --- | --- | --- |
| Yb | 24 | 23.492 | +0.508 | +1.918 |
| Pb | 16 | 15.666 | +0.334 | +0.919 |
| Se | 6 | 6.268 | -0.268 | -1.091 |
| N | 5 | 5.186 | -0.186 | -0.596 |

The nominal charges are oxidation states that were assumed with the composition, and not calculated, so they need not be this structure's. Against them the mean Bader charges are Yb +1.92 for +3 (64%), Pb +0.92 for +4 (23%), Se -1.09 for +4 (the opposite sign) and N -0.60 for -3 (20%).

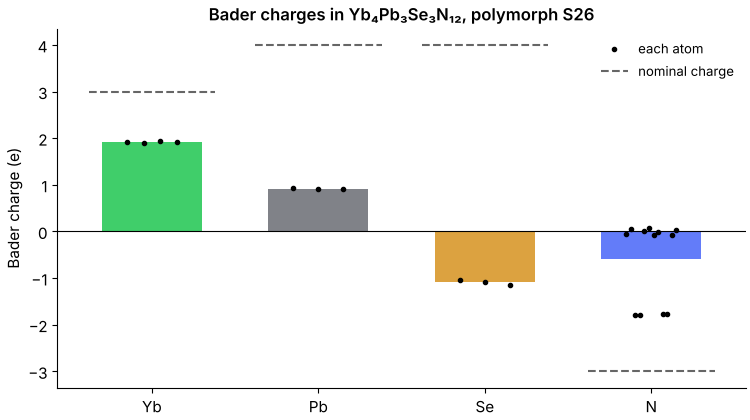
The Bader charge of each atom (dots) and each element's mean (bars), with the assumed nominal charges (dashed).

Neighbours are pairs with no third atom in the sphere that they span, and within 1.2 times either atom's nearest distance, with each distance scaled by the two covalent radii. A contact with under a fifth of the density of the densest one between the same elements is left out, as is one whose line dips twice. Along each pair's straight line the density of all electrons was interpolated, and its least value found. That lies close to the bond critical point of an unbent bond. It is low where closed shells touch, and higher where electrons are shared. Its place divides the distance into two radii.

| Pair | Distance (Å) | In the cell | Least density (e/Å³) | First radius (Å) | Second radius (Å) |
| --- | --- | --- | --- | --- | --- |
| N1–N12 | 1.097 | 1 | 4.813 | 0.55 | 0.55 |
| N5–N8 | 1.097 | 1 | 4.819 | 0.55 | 0.55 |
| N6–N7 | 1.097 | 1 | 4.820 | 0.55 | 0.55 |
| N11–N2 | 1.098 | 1 | 4.812 | 0.55 | 0.55 |
| Yb2–N3 | 2.243 | 1 | 0.522 | 1.17 | 1.08 |
| Yb2–N3 | 2.246 | 1 | 0.518 | 1.17 | 1.08 |
| Yb4–N9 | 2.275 | 1 | 0.488 | 1.18 | 1.09 |
| Yb4–N9 | 2.276 | 1 | 0.487 | 1.18 | 1.09 |
| Yb3–N10 | 2.293 | 1 | 0.471 | 1.19 | 1.10 |
| Yb3–N10 | 2.297 | 1 | 0.467 | 1.19 | 1.10 |
| Yb1–N4 | 2.317 | 1 | 0.449 | 1.20 | 1.11 |
| Yb1–N4 | 2.324 | 1 | 0.442 | 1.21 | 1.12 |
| Yb1–N10 | 2.342 | 1 | 0.428 | 1.19 | 1.15 |
| Yb2–N9 | 2.342 | 1 | 0.422 | 1.19 | 1.15 |
| Yb3–N4 | 2.342 | 1 | 0.429 | 1.19 | 1.15 |
| Yb4–N3 | 2.349 | 1 | 0.423 | 1.20 | 1.15 |
| Yb4–N3 | 2.363 | 1 | 0.408 | 1.21 | 1.16 |
| Yb2–N9 | 2.364 | 1 | 0.404 | 1.21 | 1.16 |
| Yb1–N10 | 2.365 | 1 | 0.408 | 1.21 | 1.16 |
| Yb3–N4 | 2.369 | 1 | 0.405 | 1.21 | 1.16 |
| Pb1–N10 | 2.363 | 1 | 0.461 | 1.25 | 1.11 |
| Pb2–N4 | 2.381 | 1 | 0.440 | 1.26 | 1.12 |
| Pb3–N9 | 2.429 | 1 | 0.405 | 1.29 | 1.14 |
| Pb3–Se1 | 2.992 | 1 | 0.237 | 1.47 | 1.53 |
| Pb3–Se1 | 2.998 | 1 | 0.235 | 1.47 | 1.53 |
| Pb1–Se2 | 3.019 | 1 | 0.224 | 1.48 | 1.54 |
| Pb1–Se2 | 3.032 | 1 | 0.219 | 1.49 | 1.55 |
| Pb2–Se3 | 3.050 | 1 | 0.211 | 1.49 | 1.56 |
| Pb2–Se3 | 3.065 | 1 | 0.206 | 1.50 | 1.56 |
| Pb2–Se3 | 3.066 | 1 | 0.205 | 1.50 | 1.56 |
| Pb2–Se3 | 3.071 | 1 | 0.203 | 1.50 | 1.57 |
| Pb1–Se2 | 3.101 | 1 | 0.194 | 1.52 | 1.58 |
| Pb1–Se2 | 3.104 | 1 | 0.193 | 1.52 | 1.58 |
| Pb3–Se1 | 3.120 | 1 | 0.189 | 1.53 | 1.59 |
| Pb3–Se1 | 3.124 | 1 | 0.188 | 1.53 | 1.59 |
| Yb4–Se3 | 2.883 | 1 | 0.229 | 1.33 | 1.56 |
| Yb1–Se2 | 2.956 | 1 | 0.216 | 1.36 | 1.60 |
| Yb1–Se2 | 2.957 | 1 | 0.216 | 1.36 | 1.60 |
| Yb2–Se1 | 3.004 | 1 | 0.195 | 1.38 | 1.62 |
| Yb2–Se1 | 3.012 | 1 | 0.192 | 1.39 | 1.63 |
| Yb3–Se3 | 3.014 | 1 | 0.186 | 1.39 | 1.63 |
| Yb3–Se3 | 3.021 | 1 | 0.183 | 1.39 | 1.63 |
| Yb1–Yb3 | 3.258 | 1 | 0.126 | 1.63 | 1.63 |
| Yb1–Yb3 | 3.264 | 1 | 0.130 | 1.63 | 1.63 |
| Yb1–Yb3 | 3.265 | 1 | 0.126 | 1.63 | 1.63 |
| Yb1–Yb3 | 3.266 | 1 | 0.130 | 1.63 | 1.63 |
| Yb2–Pb3 | 3.327 | 1 | 0.104 | 1.56 | 1.76 |
| Yb2–Pb3 | 3.341 | 1 | 0.103 | 1.54 | 1.80 |
| Yb2–Pb2 | 3.924 | 1 | 0.051 | 1.84 | 2.08 |
| Yb4–Pb2 | 4.037 | 1 | 0.047 | 1.90 | 2.14 |
| Yb4–Pb2 | 4.060 | 1 | 0.047 | 1.91 | 2.15 |
| Yb4–Pb2 | 4.080 | 1 | 0.046 | 1.92 | 2.16 |
| Yb4–Pb2 | 4.110 | 1 | 0.046 | 1.93 | 2.18 |

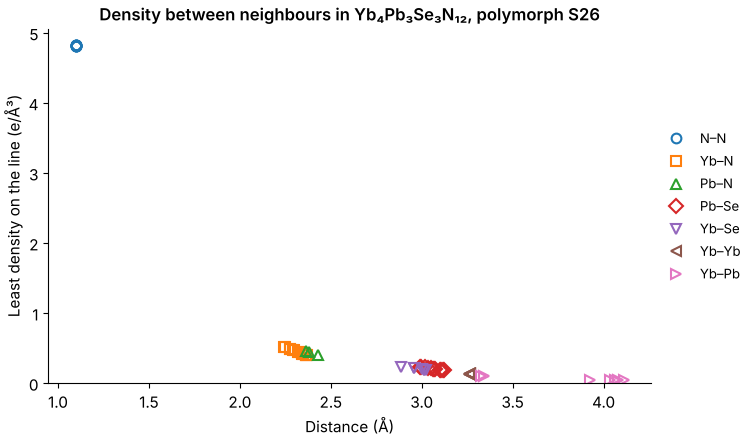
The least electron density on the straight line between each pair of neighbours, against their distance.

This is the density in e/Å³ along the densest contact of each pair of elements, against the share of the way from the first atom to the second.

| Share | N–N, 1.10 Å | Yb–N, 2.24 Å | Pb–N, 2.36 Å | Pb–Se, 2.99 Å | Yb–Se, 2.88 Å | Yb–Yb, 3.26 Å | Yb–Pb, 3.33 Å |
| --- | --- | --- | --- | --- | --- | --- | --- |
| 0.15 | 23.8 | 60.7 | 38.2 | 18.9 | 19.7 | 12.4 | 11.6 |
| 0.20 | 9.46 | 17.6 | 16.5 | 7.49 | 6.67 | 4.4 | 4.12 |
| 0.25 | 6.06 | 7.61 | 7.9 | 2.87 | 2.91 | 1.69 | 1.55 |
| 0.30 | 5.25 | 3.91 | 3.64 | 1.21 | 1.26 | 0.64 | 0.576 |
| 0.35 | 5.03 | 2.05 | 1.75 | 0.593 | 0.566 | 0.288 | 0.244 |
| 0.40 | 4.92 | 1.11 | 0.939 | 0.349 | 0.308 | 0.171 | 0.134 |
| 0.45 | 4.84 | 0.683 | 0.599 | 0.255 | 0.232 | 0.137 | 0.105 |
| 0.50 | 4.82 | 0.535 | 0.476 | 0.238 | 0.246 | 0.13 | 0.109 |
| 0.55 | 4.84 | 0.54 | 0.469 | 0.274 | 0.316 | 0.137 | 0.136 |
| 0.60 | 4.92 | 0.662 | 0.553 | 0.36 | 0.436 | 0.171 | 0.199 |
| 0.65 | 5.04 | 0.909 | 0.739 | 0.51 | 0.621 | 0.289 | 0.344 |
| 0.70 | 5.25 | 1.31 | 1.07 | 0.747 | 0.892 | 0.635 | 0.702 |
| 0.75 | 6.04 | 1.9 | 1.57 | 1.15 | 1.35 | 1.68 | 1.71 |
| 0.80 | 9.48 | 2.68 | 2.28 | 2.4 | 2.87 | 4.38 | 4.84 |
| 0.85 | 23.8 | 3.64 | 3.16 | 9.58 | 11.5 | 12.4 | 14 |

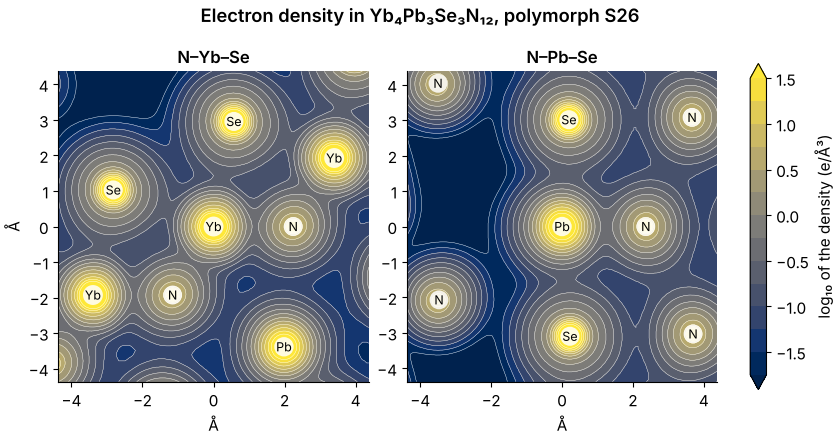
The density of all electrons in planes through N–Yb–Se and N–Pb–Se, with contours a quarter of a decade apart. Atoms within 0.35 Å of a plane are labelled.

The electron localisation function, ELF, is near 1 where electrons pair, 0.5 in a uniform gas, and near 0 between closed shells. It was found from the smooth valence orbitals, as the mean of the two spins', on a grid of 24×28×160 points, so it is only qualitative near a nucleus, and means nothing inside the cores. These are its values along the same lines.

| Share | N–N | Yb–N | Pb–N | Pb–Se | Yb–Se | Yb–Yb | Yb–Pb |
| --- | --- | --- | --- | --- | --- | --- | --- |
| 0.25 | 0.51 | 0.83 | 0.14 | 0.25 | 0.71 | 0.62 | 0.60 |
| 0.30 | 0.65 | 0.76 | 0.20 | 0.39 | 0.52 | 0.33 | 0.33 |
| 0.35 | 0.76 | 0.61 | 0.29 | 0.39 | 0.28 | 0.11 | 0.11 |
| 0.40 | 0.83 | 0.40 | 0.35 | 0.28 | 0.11 | 0.06 | 0.04 |
| 0.45 | 0.86 | 0.22 | 0.30 | 0.23 | 0.11 | 0.07 | 0.05 |
| 0.50 | 0.87 | 0.17 | 0.26 | 0.31 | 0.34 | 0.08 | 0.09 |
| 0.55 | 0.86 | 0.29 | 0.35 | 0.49 | 0.67 | 0.07 | 0.14 |
| 0.60 | 0.83 | 0.54 | 0.54 | 0.68 | 0.85 | 0.06 | 0.19 |
| 0.65 | 0.76 | 0.75 | 0.70 | 0.79 | 0.89 | 0.11 | 0.29 |
| 0.70 | 0.65 | 0.82 | 0.78 | 0.83 | 0.90 | 0.33 | 0.38 |
| 0.75 | 0.49 | 0.82 | 0.78 | 0.83 | 0.88 | 0.61 | 0.31 |

| Pair | Mean ELF where the density is least |
| --- | --- |
| N–N | 0.87 |
| Yb–N | 0.18 |
| Pb–N | 0.28 |
| Pb–Se | 0.25 |
| Yb–Se | 0.14 |
| Yb–Yb | 0.08 |
| Yb–Pb | 0.06 |

Its maxima above 0.6 that lie over 0.45 Å from every nucleus mark bonding pairs, lone pairs, or the closed outer shell of an anion or a cation. One this close to a heavy atom can lie inside its core. In a void with almost no density the function is unreliable. Those over 0.5 Å beyond the nearest atom's covalent radius aren't listed. This is the highest beside each site.

| Nearest site | ELF | Fractional position | Distance (Å) | Next nearest | Its distance (Å) |
| --- | --- | --- | --- | --- | --- |
| N1 | 0.97 | 0.542 0.107 0.612 | 0.74 | N12 | 1.84 |
| N2 | 0.97 | 0.042 0.964 0.381 | 0.73 | N11 | 1.83 |
| N6 | 0.97 | 0.042 0.000 0.538 | 0.68 | N7 | 1.77 |
| N5 | 0.97 | 0.542 0.071 0.456 | 0.66 | N8 | 1.75 |
| N8 | 0.97 | 0.875 0.500 0.444 | 0.68 | N5 | 1.77 |
| N7 | 0.97 | 0.375 0.536 0.544 | 0.78 | N6 | 1.87 |
| N12 | 0.97 | 0.917 0.500 0.644 | 0.65 | N1 | 1.74 |
| N11 | 0.96 | 0.417 0.571 0.350 | 0.67 | N2 | 1.76 |
| Se1 | 0.91 | 0.750 0.036 0.731 | 0.85 | N1 | 3.02 |
| Se2 | 0.91 | 0.292 0.036 0.262 | 0.88 | N2 | 3.00 |
| Se3 | 0.90 | 0.750 0.536 0.975 | 0.92 | Yb4 | 1.96 |
| Yb4 | 0.86 | 0.750 0.571 0.881 | 0.52 | N9 | 2.07 |
| Yb2 | 0.86 | 0.375 0.036 0.844 | 0.52 | N3 | 1.98 |
| Yb3 | 0.86 | 0.167 0.536 0.088 | 0.51 | N10 | 2.16 |
| N9 | 0.85 | 0.333 0.643 0.856 | 0.65 | Yb2 | 1.82 |
| Yb1 | 0.85 | 0.875 0.036 0.156 | 0.52 | N4 | 2.23 |
| N10 | 0.85 | 0.875 0.643 0.138 | 0.68 | Yb1 | 1.88 |
| N4 | 0.85 | 0.375 0.143 0.100 | 0.68 | Yb3 | 1.87 |
| N3 | 0.85 | 0.875 0.929 0.894 | 0.66 | Yb2 | 1.90 |
| Pb1 | 0.65 | 0.792 0.536 0.294 | 1.47 | N11 | 2.60 |
| Pb3 | 0.61 | 0.292 0.500 0.700 | 1.58 | N12 | 2.54 |

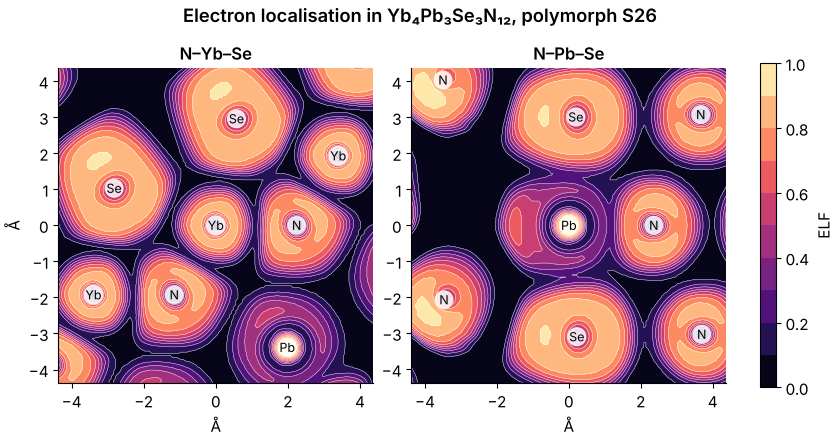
The electron localisation function of the valence electrons in planes through N–Yb–Se and N–Pb–Se. Atoms within 0.35 Å of a plane are labelled, and values inside their cores mean nothing. Any specks or ragged edges where the density is low are numerical noise.

VASP averages an electron's electrostatic energy in the smooth density over a small sphere round each nucleus. Between atoms of one element, a lower energy tends to bind the core electrons more tightly. It isn't a core level, which also feels exchange and correlation, and the true shape of the atom's own shells inside its sphere. So calculated core levels can split by more or less. These are VASP's values in eV, with the atoms in order of atomic number.

```
 average (electrostatic) potential at core
       1-126.8408       2-127.3999       3-121.5286       4-122.7663       5-127.1598
       6-126.9755       7-126.9716       8-127.1576       9-122.1167      10-122.9938
      11-127.4078      12-126.8431      13 -59.0144      14 -59.8827      15 -60.0924
      16 -79.3302      17 -78.0196      18 -79.4416      19 -78.4650      20 -59.3328
      21 -59.0492      22 -58.5553
```

| Site | Energy at the core (eV) | Below the element's mean (eV) | Madelung potential of the Bader charges (V) | Of the nominal charges (V) |
| --- | --- | --- | --- | --- |
| Yb1 | -79.330 | +0.52 | -17.83 | +196.53 |
| Yb2 | -78.020 | -0.79 | -18.25 | +182.35 |
| Yb3 | -79.442 | +0.63 | -18.03 | +242.37 |
| Yb4 | -78.465 | -0.35 | -17.85 | +230.69 |
| Pb1 | -59.333 | +0.35 | -8.35 | +47.20 |
| Pb2 | -59.049 | +0.07 | -7.90 | +291.63 |
| Pb3 | -58.555 | -0.42 | -8.25 | +45.39 |
| Se1 | -59.014 | -0.65 | +8.15 | +54.15 |
| Se2 | -59.883 | +0.22 | +8.88 | +67.13 |
| Se3 | -60.092 | +0.43 | +10.39 | +296.15 |
| N1 | -126.841 | +1.33 | -0.41 | -256.67 |
| N2 | -127.400 | +1.89 | -1.52 | -250.26 |
| N3 | -121.529 | -3.98 | +19.64 | +285.89 |
| N4 | -122.766 | -2.75 | +19.67 | +306.90 |
| N5 | -127.160 | +1.65 | -0.72 | -372.49 |
| N6 | -126.975 | +1.46 | -1.89 | -373.89 |
| N7 | -126.972 | +1.46 | +0.17 | -372.19 |
| N8 | -127.158 | +1.64 | -0.61 | -367.75 |
| N9 | -122.117 | -3.40 | +19.66 | +245.73 |
| N10 | -122.994 | -2.52 | +19.83 | +254.01 |
| N11 | -127.408 | +1.89 | +0.57 | -219.51 |
| N12 | -126.843 | +1.33 | -1.41 | -225.37 |

The Madelung potentials are Ewald sums over point charges at the other nuclei. A higher one binds electrons more tightly, but it leaves out the atom's own charge and the shapes of its neighbours, so it need not follow small shifts. Their energy, E = ½ Σ qV, is -7.53 eV per atom with the Bader charges and 222.71 with the nominal ones.

## Vibrations at the zone centre, in DFT: polymorph S26 of Yb4Pb3Se3N12

### The relaxed cell

A calculation with spin can converge on a state that isn't the lowest. With a U, here 4.36 eV on Yb, several fillings of a partly filled shell can each be self-consistent too. So a single point in r²SCAN+rVV10+U came before the relaxation, on a coarse k-mesh and with scf.lower_state_search set to standard. At that setting our DFT code can try other magnetic orders of the same cell and keep a lower one. It doesn't always try any, and no setting proves that a state is the lowest.

That run ended at an energy of -112022.7938 eV, with a net moment of 0.01 μB in its cell. It left the order that it started from, going from opposed moments (3 Yb up, 1 Yb down) to opposed moments (2 Yb up, 2 Yb down). The relaxed cell has a net moment of 0.00 μB, with opposed moments (2 Yb up, 2 Yb down). The table has each atom that was given a starting moment or ended either run with at least 0.3 μB. These moments needn't add up to the cell's.

| Atom | Start (μB) | After the single point (μB) | Relaxed (μB) |
|---|---:|---:|---:|
| Yb1 | -0.73 | 0.97 | 0.97 |
| Yb2 | 0.73 | -0.97 | -0.97 |
| Yb3 | 0.73 | -0.94 | -0.97 |
| Yb4 | 0.73 | 0.96 | 0.97 |

Frequencies are curvatures of the energy at its minimum, and a low one moves a lot with a small error in the structure. So the cell and the atoms were relaxed again with the settings that give the forces: r²SCAN+rVV10 with a Hubbard U of 4.36 eV on Yb in our DFT code, with projector-augmented waves up to 500 eV and a mesh of 9×8×2 k-points through Γ. All the runs here are without spin–orbit coupling. Our DFT code's steps follow, between which the energy can also shift slightly as the basis follows the cell. The aim was forces under 0.004 eV/Å and stresses under 0.01 GPa.

| Step | Energy above the lowest (meV/atom) | Largest force component (eV/Å) | Pressure (GPa) |
| --- | --- | --- | --- |
| 1 | 4.990 | 0.6471 | -0.807 |
| 2 | 4.763 | 0.6611 | 0.568 |
| 3 | 3.630 | 2.3878 | -0.948 |
| 4 | 0.872 | 0.1826 | -0.109 |
| 5 | 0.525 | 0.3032 | -0.204 |
| 6 | 0.320 | 0.0321 | -0.023 |
| 7 | 0.285 | 0.1306 | -0.012 |
| 8 | 0.262 | 0.0865 | 0.025 |
| 9 | 0.229 | 0.0600 | 0.048 |
| 10 | 0.194 | 0.0666 | 0.050 |
| 11 | 0.187 | 0.2085 | 0.037 |
| 12 | 0.160 | 0.0751 | -0.049 |
| 13 | 0.109 | 0.0378 | -0.022 |
| 14 | 0.108 | 0.0371 | -0.023 |
| 15 | 0.100 | 0.1728 | -0.051 |
| 16 | 0.086 | 0.1084 | 0.005 |
| 17 | 0.069 | 0.1072 | -0.033 |
| 18 | 0.053 | 0.0450 | 0.008 |
| 19 | 0.045 | 0.1191 | -0.026 |
| 20 | 0.037 | 0.0626 | 0.004 |
| 21 | 0.028 | 0.0017 | -0.001 |
| 22 | 0.019 | 0.0708 | -0.015 |
| 23 | 0.013 | 0.0408 | -0.006 |
| 24 | 0.007 | 0.0233 | 0.000 |
| 25 | 0.004 | 0.0166 | 0.000 |
| 26 | 0.005 | 0.0171 | 0.006 |
| 27 | 0.004 | 0.0215 | -0.003 |
| 28 | 0.006 | 0.0678 | -0.011 |
| 29 | 0.005 | 0.0313 | -0.001 |
| 30 | 0.004 | 0.0077 | -0.003 |
| 31 | 0.004 | 0.0131 | 0.001 |
| 32 | 0.004 | 0.0104 | -0.003 |
| 33 | 0.003 | 0.0100 | -0.007 |
| 34 | 0.003 | 0.0099 | -0.007 |
| 35 | 0.002 | 0.0018 | 0.001 |
| 36 | 0.001 | 0.0017 | -0.001 |
| 37 | 0.000 | 0.0040 | 0.002 |
| 38 | 0.067 | 0.0038 | 0.005 |

The volume went from 21.643 to 21.269 Å³ per atom. The total energy at rest is -5091.9530 eV per atom, which compares only with runs of the same build and settings and the same U. The space group is P1 and the point group 1. The gap on this mesh is 0.38 eV. The primitive cell that it returned, averaged over that symmetry, has these vectors, as rows in Å. They fix the Cartesian axes x, y and z of every tensor below:

```
 3.8697   0.0032   0.0109
-0.0034   4.6978  -0.1712
-0.0642  -1.1879  25.7826
```

| Atom | Fractional coordinates in the primitive cell | Moment (μB) |
| --- | --- | --- |
| N1 | 0.65533 0.25036 0.63171 | 0.00 |
| N2 | 0.15212 0.79629 0.36249 | 0.00 |
| N3 | 0.74735 -0.00903 0.89688 | 0.01 |
| N4 | 0.24705 0.07794 0.09475 | -0.01 |
| N5 | 0.66545 0.15668 0.45222 | 0.00 |
| N6 | 0.16559 0.88771 0.54253 | 0.00 |
| N7 | 0.32863 0.69788 0.54277 | 0.00 |
| N8 | 0.82720 0.34747 0.45245 | 0.00 |
| N9 | 0.24743 0.46686 0.85377 | 0.00 |
| N10 | 0.74696 0.60083 0.14385 | 0.00 |
| N11 | 0.34186 0.62356 0.36231 | 0.00 |
| N12 | 0.84728 0.42180 0.63306 | 0.00 |
| Se1 | 0.74761 -0.08485 0.76315 | 0.00 |
| Se2 | 0.24682 0.14153 0.22956 | 0.00 |
| Se3 | 0.74721 0.54066 0.00955 | 0.00 |
| Yb1 | 0.74696 0.10095 0.14176 | 0.97 |
| Yb2 | 0.24747 -0.03147 0.85210 | -0.97 |
| Yb3 | 0.24705 0.58093 0.09722 | -0.97 |
| Yb4 | 0.74737 0.48889 0.89836 | 0.97 |
| Pb1 | 0.74676 0.64239 0.23639 | 0.00 |
| Pb2 | 0.24724 0.03502 -0.00289 | 0.00 |
| Pb3 | 0.24760 0.42959 0.75926 | 0.00 |

The spins are collinear and not all parallel, with 0.0 μB in the cell: opposed moments (2 Yb up, 2 Yb down), reached from a start in another order; the lowest order of the magnetic calculations needs a larger cell.

The U is the same as in the magnetic calculations, where it is matched to HSE06. A U belongs to its program's projectors, so this one is our DFT code's alone.

The tensors are averaged over the crystal's symmetry without its spins, which this order may break slightly.

### Displaced cells and force constants

Each atom that symmetry doesn't relate to an earlier one was moved by 0.015 Å, in as many directions as its site's symmetry needs, and in both senses unless symmetry turns one into the other. That takes 132 cells, where there would be 132 without symmetry. Our DFT code returned these energies in eV (at zero smearing) and forces along x, y and z in eV/Å, with the shifts in Å:

```
at rest; energy -112022.965065
N1 0.00227 0.00196 -0.00006
N2 0.00166 -0.00064 0.00060
N3 -0.00026 -0.00025 -0.00013
N4 0.00002 0.00247 -0.00038
N5 -0.00327 -0.00376 -0.00006
N6 0.00074 -0.00042 -0.00020
N7 -0.00063 0.00084 0.00058
N8 0.00344 0.00322 -0.00088
N9 0.00048 0.00108 -0.00044
N10 0.00003 -0.00091 -0.00018
N11 -0.00203 0.00073 0.00002
N12 -0.00264 -0.00207 0.00059
Se1 0.00014 -0.00040 0.00007
Se2 -0.00002 0.00008 0.00062
Se3 0.00001 -0.00069 0.00006
Yb1 0.00010 0.00085 0.00059
Yb2 0.00015 -0.00030 -0.00102
Yb3 0.00000 -0.00095 -0.00078
Yb4 -0.00029 0.00034 0.00200
Pb1 0.00007 -0.00020 -0.00074
Pb2 -0.00002 -0.00081 0.00022
Pb3 0.00006 -0.00020 -0.00049

N1 moved by 0.01500 0.00001 0.00004; energy -112022.957293
N1 -1.04439 -1.14877 -0.01384
N2 0.00163 -0.00059 0.00060
N3 -0.00026 -0.00025 0.00021
N4 0.00001 0.00248 0.00002
N5 -0.00328 -0.00376 -0.00011
N6 0.00217 -0.00096 -0.00009
N7 -0.00097 0.00143 0.00121
N8 0.00346 0.00321 -0.00092
N9 0.00050 0.00109 -0.00100
N10 0.00003 -0.00089 0.00019
N11 -0.00200 0.00069 0.00002
N12 1.04212 1.14816 0.01019
Se1 0.00041 -0.00031 0.00106
Se2 -0.00002 0.00009 0.00080
Se3 0.00001 -0.00068 0.00025
Yb1 0.00010 0.00084 0.00032
Yb2 0.00015 -0.00032 -0.00114
Yb3 0.00000 -0.00095 -0.00107
Yb4 -0.00028 0.00033 0.00183
Pb1 0.00007 -0.00022 -0.00105
Pb2 -0.00002 -0.00082 -0.00012
Pb3 0.00057 0.00019 0.00265

N1 moved by -0.01500 -0.00001 -0.00004; energy -112022.957432
N1 1.00769 1.06323 0.01314
N2 0.00170 -0.00068 0.00060
N3 -0.00026 -0.00025 -0.00049
N4 0.00002 0.00246 -0.00082
N5 -0.00326 -0.00375 0.00000
N6 -0.00067 0.00014 -0.00033
N7 -0.00028 0.00023 -0.00005
N8 0.00343 0.00322 -0.00084
N9 0.00046 0.00107 0.00013
N10 0.00003 -0.00093 -0.00060
N11 -0.00207 0.00077 0.00001
N12 -1.00614 -1.06280 -0.00824
Se1 -0.00016 -0.00050 -0.00090
Se2 -0.00002 0.00008 0.00042
Se3 0.00002 -0.00070 -0.00016
Yb1 0.00010 0.00087 0.00089
Yb2 0.00015 -0.00027 -0.00091
Yb3 0.00000 -0.00094 -0.00045
Yb4 -0.00030 0.00035 0.00219
Pb1 0.00007 -0.00019 -0.00041
Pb2 -0.00002 -0.00080 0.00060
Pb3 -0.00046 -0.00060 -0.00378

N1 moved by -0.00001 0.01499 -0.00055; energy -112022.955967
N1 -1.15096 -1.22795 -0.01472
N2 0.00162 -0.00058 0.00060
N3 -0.00023 -0.00026 0.00017
N4 0.00001 0.00249 0.00011
N5 -0.00327 -0.00375 -0.00011
N6 0.00082 -0.00041 0.00087
N7 -0.00067 0.00200 0.00054
N8 0.00344 0.00321 -0.00092
N9 0.00050 0.00112 -0.00045
N10 0.00003 -0.00089 0.00028
N11 -0.00199 0.00068 0.00003
N12 1.15039 1.22620 0.01178
Se1 0.00021 0.00004 0.00018
Se2 -0.00002 0.00009 0.00084
Se3 0.00001 -0.00068 0.00031
Yb1 0.00010 0.00084 0.00026
Yb2 0.00012 -0.00021 -0.00109
Yb3 0.00000 -0.00096 -0.00114
Yb4 -0.00030 0.00033 0.00179
Pb1 0.00007 -0.00022 -0.00112
Pb2 -0.00002 -0.00082 -0.00019
Pb3 0.00014 -0.00026 0.00200

N1 moved by 0.00001 -0.01499 0.00055; energy -112022.956226
N1 1.05570 1.16811 0.01216
N2 0.00171 -0.00070 0.00060
N3 -0.00029 -0.00025 -0.00047
N4 0.00002 0.00246 -0.00090
N5 -0.00327 -0.00376 0.00000
N6 0.00064 -0.00041 -0.00128
N7 -0.00056 -0.00034 0.00062
N8 0.00345 0.00322 -0.00085
N9 0.00046 0.00105 -0.00040
N10 0.00003 -0.00093 -0.00068
N11 -0.00208 0.00079 0.00000
N12 -1.05584 -1.16654 -0.00789
Se1 0.00004 -0.00084 -0.00010
Se2 -0.00002 0.00008 0.00038
Se3 0.00002 -0.00070 -0.00021
Yb1 0.00010 0.00087 0.00095
Yb2 0.00019 -0.00038 -0.00093
Yb3 0.00000 -0.00094 -0.00038
Yb4 -0.00028 0.00035 0.00223
Pb1 0.00007 -0.00019 -0.00034
Pb2 -0.00002 -0.00079 0.00068
Pb3 -0.00004 -0.00018 -0.00319

N1 moved by -0.00004 -0.00069 0.01498; energy -112022.965010
N1 0.05233 0.05745 -0.00505
N2 0.00167 -0.00064 0.00060
N3 -0.00017 -0.00023 -0.00005
N4 0.00002 0.00247 -0.00037
N5 -0.00323 -0.00370 -0.00012
N6 0.00092 0.00061 0.00115
N7 -0.00001 0.00068 0.00108
N8 0.00341 0.00317 -0.00093
N9 0.00054 0.00108 -0.00050
N10 0.00003 -0.00091 -0.00018
N11 -0.00204 0.00073 0.00001
N12 -0.05402 -0.05808 0.00153
Se1 0.00056 -0.00067 0.00071
Se2 -0.00002 0.00008 0.00062
Se3 0.00001 -0.00069 0.00005
Yb1 0.00010 0.00085 0.00059
Yb2 0.00001 -0.00030 -0.00084
Yb3 0.00000 -0.00095 -0.00078
Yb4 -0.00030 0.00035 0.00201
Pb1 0.00007 -0.00020 -0.00075
Pb2 -0.00002 -0.00081 0.00022
Pb3 0.00014 -0.00030 0.00101

N1 moved by 0.00004 0.00069 -0.01498; energy -112022.965027
N1 -0.02743 -0.03129 0.00345
N2 0.00166 -0.00063 0.00060
N3 -0.00034 -0.00027 -0.00022
N4 0.00002 0.00247 -0.00039
N5 -0.00332 -0.00382 0.00000
N6 0.00054 -0.00148 -0.00159
N7 -0.00126 0.00100 0.00005
N8 0.00347 0.00326 -0.00084
N9 0.00042 0.00109 -0.00037
N10 0.00003 -0.00091 -0.00019
N11 -0.00203 0.00073 0.00002
N12 0.02840 0.03176 0.00117
Se1 -0.00026 -0.00013 -0.00054
Se2 -0.00002 0.00008 0.00062
Se3 0.00001 -0.00069 0.00006
Yb1 0.00010 0.00085 0.00059
Yb2 0.00029 -0.00029 -0.00119
Yb3 0.00000 -0.00095 -0.00077
Yb4 -0.00028 0.00034 0.00199
Pb1 0.00007 -0.00020 -0.00074
Pb2 -0.00002 -0.00081 0.00023
Pb3 -0.00003 -0.00011 -0.00196

N2 moved by 0.01500 0.00001 0.00004; energy -112022.957470
N1 0.00223 0.00192 -0.00006
N2 -1.02159 1.14478 -0.03480
N3 -0.00026 -0.00026 -0.00045
N4 0.00002 0.00245 -0.00080
N5 -0.00188 -0.00322 -0.00019
N6 0.00074 -0.00041 -0.00014
N7 -0.00062 0.00085 0.00062
N8 0.00307 0.00262 -0.00146
N9 0.00048 0.00107 -0.00077
N10 0.00004 -0.00090 0.00049
N11 1.01928 -1.14446 0.03952
N12 -0.00260 -0.00203 0.00058
Se1 0.00014 -0.00041 -0.00010
Se2 0.00024 0.00006 -0.00035
Se3 0.00001 -0.00070 -0.00015
Yb1 0.00011 0.00088 0.00082
Yb2 0.00015 -0.00029 -0.00079
Yb3 0.00001 -0.00095 -0.00064
Yb4 -0.00029 0.00035 0.00227
Pb1 0.00070 -0.00040 -0.00399
Pb2 -0.00002 -0.00080 0.00058
Pb3 0.00006 -0.00019 -0.00020

N2 moved by -0.01500 -0.00001 -0.00004; energy -112022.957613
N1 0.00231 0.00201 -0.00006
N2 0.98630 -1.05843 0.03306
N3 -0.00026 -0.00024 0.00022
N4 0.00001 0.00249 0.00006
N5 -0.00465 -0.00432 0.00010
N6 0.00075 -0.00043 -0.00025
N7 -0.00064 0.00084 0.00054
N8 0.00382 0.00384 -0.00030
N9 0.00048 0.00109 -0.00009
N10 0.00002 -0.00092 -0.00086
N11 -0.98475 1.05824 -0.03672
N12 -0.00268 -0.00212 0.00061
Se1 0.00014 -0.00039 0.00025
Se2 -0.00029 0.00012 0.00156
Se3 0.00002 -0.00068 0.00029
Yb1 0.00010 0.00082 0.00036
Yb2 0.00015 -0.00031 -0.00127
Yb3 -0.00001 -0.00095 -0.00093
Yb4 -0.00029 0.00033 0.00171
Pb1 -0.00055 0.00000 0.00267
Pb2 -0.00002 -0.00082 -0.00016
Pb3 0.00006 -0.00022 -0.00081

N2 moved by -0.00001 0.01499 -0.00055; energy -112022.956061
N1 0.00232 0.00202 -0.00006
N2 1.05516 -1.18755 0.03790
N3 -0.00026 -0.00024 0.00027
N4 0.00001 0.00247 -0.00001
N5 -0.00340 -0.00383 0.00099
N6 0.00074 -0.00042 -0.00025
N7 -0.00063 0.00084 0.00055
N8 0.00355 0.00439 -0.00090
N9 0.00048 0.00109 -0.00003
N10 0.00002 -0.00090 -0.00020
N11 -1.05542 1.18624 -0.04115
N12 -0.00269 -0.00213 0.00061
Se1 0.00014 -0.00039 0.00028
Se2 0.00000 0.00038 0.00086
Se3 0.00001 -0.00067 0.00034
Yb1 0.00011 0.00091 0.00043
Yb2 0.00015 -0.00031 -0.00131
Yb3 0.00001 -0.00095 -0.00101
Yb4 -0.00029 0.00034 0.00167
Pb1 -0.00002 -0.00028 0.00208
Pb2 -0.00002 -0.00083 -0.00020
Pb3 0.00006 -0.00022 -0.00086

N2 moved by 0.00001 -0.01499 0.00055; energy -112022.955745
N1 0.00223 0.00191 -0.00006
N2 -1.15312 1.25317 -0.03897
N3 -0.00026 -0.00026 -0.00050
N4 0.00002 0.00248 -0.00070
N5 -0.00317 -0.00371 -0.00108
N6 0.00075 -0.00043 -0.00014
N7 -0.00063 0.00085 0.00062
N8 0.00337 0.00207 -0.00086
N9 0.00048 0.00107 -0.00082
N10 0.00003 -0.00093 -0.00021
N11 1.15268 -1.25171 0.04321
N12 -0.00259 -0.00202 0.00058
Se1 0.00014 -0.00041 -0.00013
Se2 -0.00005 -0.00021 0.00043
Se3 0.00002 -0.00071 -0.00021
Yb1 0.00010 0.00080 0.00072
Yb2 0.00015 -0.00028 -0.00076
Yb3 -0.00001 -0.00095 -0.00056
Yb4 -0.00029 0.00035 0.00232
Pb1 0.00015 -0.00011 -0.00336
Pb2 -0.00002 -0.00079 0.00061
Pb3 0.00005 -0.00019 -0.00015

N2 moved by -0.00004 -0.00069 0.01498; energy -112022.964999
N1 0.00227 0.00196 -0.00006
N2 -0.07053 0.07987 -0.00517
N3 -0.00026 -0.00025 -0.00011
N4 -0.00006 0.00248 -0.00033
N5 -0.00348 -0.00268 0.00133
N6 0.00070 -0.00036 -0.00025
N7 -0.00060 0.00080 0.00054
N8 0.00282 0.00304 -0.00041
N9 0.00048 0.00108 -0.00042
N10 -0.00005 -0.00091 -0.00006
N11 0.07142 -0.08051 0.00169
N12 -0.00264 -0.00207 0.00059
Se1 0.00014 -0.00040 0.00008
Se2 -0.00033 0.00005 0.00097
Se3 0.00001 -0.00070 0.00005
Yb1 0.00022 0.00087 0.00082
Yb2 0.00015 -0.00030 -0.00104
Yb3 0.00002 -0.00096 -0.00082
Yb4 -0.00029 0.00034 0.00199
Pb1 0.00000 -0.00038 0.00087
Pb2 -0.00002 -0.00080 0.00022
Pb3 0.00006 -0.00020 -0.00051

N2 moved by 0.00004 0.00069 -0.01498; energy -112022.964955
N1 0.00227 0.00196 -0.00005
N2 0.09349 -0.10301 0.01054
N3 -0.00026 -0.00025 -0.00015
N4 0.00009 0.00246 -0.00043
N5 -0.00308 -0.00481 -0.00140
N6 0.00079 -0.00048 -0.00014
N7 -0.00066 0.00089 0.00062
N8 0.00406 0.00341 -0.00133
N9 0.00048 0.00108 -0.00046
N10 0.00011 -0.00092 -0.00033
N11 -0.09510 0.10380 -0.00583
N12 -0.00264 -0.00207 0.00060
Se1 0.00014 -0.00040 0.00006
Se2 0.00031 0.00011 0.00025
Se3 0.00002 -0.00069 0.00007
Yb1 -0.00002 0.00083 0.00034
Yb2 0.00015 -0.00030 -0.00101
Yb3 -0.00002 -0.00094 -0.00074
Yb4 -0.00029 0.00034 0.00201
Pb1 0.00014 -0.00003 -0.00239
Pb2 -0.00002 -0.00082 0.00023
Pb3 0.00006 -0.00020 -0.00047

N3 moved by 0.01500 0.00001 0.00004; energy -112022.964186
N1 0.00227 0.00200 0.00003
N2 0.00166 -0.00064 0.00060
N3 -0.11704 -0.00024 0.00227
N4 -0.00163 0.00247 -0.00034
N5 -0.00327 -0.00376 -0.00006
N6 0.00074 -0.00042 -0.00020
N7 -0.00063 0.00084 0.00058
N8 0.00345 0.00322 -0.00088
N9 0.02282 0.00116 -0.00044
N10 -0.00037 -0.00091 -0.00020
N11 -0.00204 0.00073 0.00002
N12 -0.00268 -0.00209 0.00048
Se1 0.01256 -0.00038 0.00012
Se2 -0.00001 0.00008 0.00062
Se3 0.00204 -0.00068 -0.00001
Yb1 0.00013 0.00086 0.00061
Yb2 0.05384 -0.00041 -0.00326
Yb3 0.00042 -0.00095 -0.00074
Yb4 0.03014 0.00037 0.00176
Pb1 0.00008 -0.00020 -0.00074
Pb2 -0.00178 -0.00081 0.00021
Pb3 -0.00069 -0.00023 -0.00046

N3 moved by -0.01500 -0.00001 -0.00004; energy -112022.964194
N1 0.00227 0.00193 -0.00014
N2 0.00166 -0.00064 0.00060
N3 0.11649 -0.00001 0.00300
N4 0.00168 0.00247 -0.00033
N5 -0.00327 -0.00376 -0.00006
N6 0.00074 -0.00042 -0.00020
N7 -0.00063 0.00084 0.00058
N8 0.00345 0.00322 -0.00088
N9 -0.02186 0.00098 -0.00052
N10 0.00040 -0.00091 -0.00020
N11 -0.00204 0.00073 0.00002
N12 -0.00260 -0.00205 0.00071
Se1 -0.01228 -0.00044 0.00005
Se2 -0.00002 0.00008 0.00062
Se3 -0.00201 -0.00070 -0.00002
Yb1 0.00007 0.00086 0.00061
Yb2 -0.05354 -0.00040 -0.00369
Yb3 -0.00040 -0.00096 -0.00074
Yb4 -0.03072 0.00033 0.00157
Pb1 0.00007 -0.00020 -0.00073
Pb2 0.00174 -0.00080 0.00022
Pb3 0.00080 -0.00016 -0.00050

N3 moved by -0.00001 0.01499 -0.00055; energy -112022.964403
N1 0.00226 0.00195 -0.00004
N2 0.00167 -0.00064 0.00060
N3 -0.00020 -0.08820 0.00181
N4 0.00002 0.00373 -0.00065
N5 -0.00327 -0.00376 -0.00006
N6 0.00074 -0.00042 -0.00020
N7 -0.00063 0.00084 0.00058
N8 0.00345 0.00322 -0.00088
N9 0.00048 0.03355 -0.00267
N10 0.00002 -0.00092 -0.00007
N11 -0.00204 0.00073 0.00002
N12 -0.00263 -0.00206 0.00061
Se1 0.00013 0.00002 0.00066
Se2 -0.00002 0.00018 0.00057
Se3 0.00001 0.00415 0.00054
Yb1 0.00010 0.00049 0.00059
Yb2 0.00012 0.03463 -0.00046
Yb3 0.00001 -0.00135 -0.00104
Yb4 -0.00029 0.01065 0.00076
Pb1 0.00007 -0.00033 -0.00074
Pb2 -0.00002 0.00377 -0.00002
Pb3 0.00006 -0.00023 0.00005

N3 moved by 0.00001 -0.01499 0.00055; energy -112022.964413
N1 0.00228 0.00198 -0.00007
N2 0.00166 -0.00064 0.00060
N3 -0.00030 0.08713 -0.00240
N4 0.00002 0.00121 -0.00031
N5 -0.00327 -0.00376 -0.00006
N6 0.00074 -0.00042 -0.00020
N7 -0.00063 0.00084 0.00058
N8 0.00344 0.00322 -0.00088
N9 0.00049 -0.03144 0.00068
N10 0.00002 -0.00090 -0.00022
N11 -0.00203 0.00072 0.00002
N12 -0.00265 -0.00207 0.00058
Se1 0.00015 -0.00074 -0.00032
Se2 -0.00002 -0.00002 0.00063
Se3 0.00002 -0.00552 0.00000
Yb1 0.00010 0.00122 0.00060
Yb2 0.00018 -0.03516 -0.00089
Yb3 0.00000 -0.00056 -0.00066
Yb4 -0.00029 -0.00941 0.00325
Pb1 0.00007 -0.00008 -0.00075
Pb2 -0.00002 -0.00539 0.00056
Pb3 0.00005 -0.00020 -0.00076

N3 moved by -0.00004 -0.00069 0.01498; energy -112022.964038
N1 0.00262 0.00228 0.00004
N2 0.00133 -0.00024 0.00064
N3 0.00006 0.00098 -0.13685
N4 0.00000 0.00250 0.00453
N5 -0.00328 -0.00377 -0.00006
N6 0.00075 -0.00044 -0.00020
N7 -0.00064 0.00086 0.00057
N8 0.00346 0.00323 -0.00089
N9 0.00056 -0.00364 -0.02314
N10 0.00001 -0.00077 0.00207
N11 -0.00170 0.00034 0.00010
N12 -0.00300 -0.00237 0.00072
Se1 0.00012 0.00109 0.01340
Se2 -0.00002 0.00014 0.00229
Se3 0.00002 -0.00105 -0.00065
Yb1 0.00011 0.00076 -0.00115
Yb2 -0.00004 0.00079 0.07991
Yb3 0.00001 -0.00086 -0.00130
Yb4 -0.00045 0.00265 0.05847
Pb1 0.00008 -0.00029 -0.00310
Pb2 -0.00003 -0.00111 0.00260
Pb3 0.00005 -0.00109 0.00197

N3 moved by 0.00004 0.00069 -0.01498; energy -112022.964038
N1 0.00192 0.00164 -0.00016
N2 0.00199 -0.00102 0.00056
N3 -0.00057 -0.00128 0.13736
N4 0.00003 0.00244 -0.00515
N5 -0.00326 -0.00375 -0.00005
N6 0.00073 -0.00040 -0.00019
N7 -0.00062 0.00083 0.00059
N8 0.00344 0.00321 -0.00088
N9 0.00041 0.00589 0.02238
N10 0.00003 -0.00104 -0.00238
N11 -0.00236 0.00110 -0.00007
N12 -0.00228 -0.00176 0.00046
Se1 0.00015 -0.00191 -0.01340
Se2 -0.00001 0.00002 -0.00103
Se3 0.00001 -0.00035 0.00072
Yb1 0.00010 0.00094 0.00227
Yb2 0.00033 -0.00153 -0.08336
Yb3 0.00000 -0.00104 -0.00034
Yb4 -0.00014 -0.00206 -0.05412
Pb1 0.00007 -0.00012 0.00156
Pb2 -0.00001 -0.00049 -0.00179
Pb3 0.00006 0.00068 -0.00302

N4 moved by 0.01500 0.00001 0.00004; energy -112022.964189
N1 0.00227 0.00197 -0.00006
N2 0.00166 -0.00064 0.00053
N3 -0.00191 -0.00025 -0.00009
N4 -0.11695 0.00228 -0.00325
N5 -0.00327 -0.00376 -0.00006
N6 0.00074 -0.00042 -0.00020
N7 -0.00063 0.00084 0.00058
N8 0.00344 0.00322 -0.00088
N9 -0.00005 0.00108 -0.00044
N10 0.01504 -0.00092 -0.00020
N11 -0.00204 0.00073 0.00009
N12 -0.00264 -0.00207 0.00060
Se1 0.00014 -0.00040 0.00007
Se2 0.01184 0.00007 0.00068
Se3 0.00940 -0.00068 0.00001
Yb1 0.04837 0.00101 0.00307
Yb2 0.00050 -0.00030 -0.00106
Yb3 0.02662 -0.00094 -0.00039
Yb4 0.00041 0.00035 0.00202
Pb1 -0.00024 -0.00017 -0.00076
Pb2 0.00725 -0.00081 0.00022
Pb3 0.00007 -0.00020 -0.00050

N4 moved by -0.01500 -0.00001 -0.00004; energy -112022.964188
N1 0.00227 0.00197 -0.00006
N2 0.00166 -0.00062 0.00067
N3 0.00140 -0.00025 -0.00008
N4 0.11708 0.00243 -0.00258
N5 -0.00327 -0.00376 -0.00006
N6 0.00074 -0.00042 -0.00020
N7 -0.00063 0.00084 0.00058
N8 0.00345 0.00322 -0.00088
N9 0.00104 0.00108 -0.00044
N10 -0.01510 -0.00085 -0.00030
N11 -0.00202 0.00072 -0.00006
N12 -0.00264 -0.00207 0.00059
Se1 0.00016 -0.00040 0.00007
Se2 -0.01190 0.00010 0.00062
Se3 -0.00935 -0.00070 -0.00004
Yb1 -0.04823 0.00089 0.00280
Yb2 -0.00023 -0.00030 -0.00106
Yb3 -0.02655 -0.00098 -0.00054
Yb4 -0.00101 0.00035 0.00201
Pb1 0.00040 -0.00023 -0.00075
Pb2 -0.00729 -0.00082 0.00017
Pb3 0.00003 -0.00020 -0.00051

N4 moved by -0.00001 0.01499 -0.00055; energy -112022.964373
N1 0.00227 0.00196 -0.00006
N2 0.00166 -0.00065 0.00061
N3 -0.00026 0.00101 -0.00014
N4 0.00011 -0.09476 0.00334
N5 -0.00327 -0.00376 -0.00006
N6 0.00074 -0.00042 -0.00020
N7 -0.00063 0.00084 0.00058
N8 0.00344 0.00322 -0.00088
N9 0.00048 0.00123 -0.00042
N10 -0.00001 0.02508 -0.00104
N11 -0.00203 0.00072 0.00001
N12 -0.00264 -0.00207 0.00059
Se1 0.00014 -0.00031 0.00004
Se2 0.00000 0.00034 0.00103
Se3 0.00000 0.01280 -0.00041
Yb1 0.00007 0.03031 -0.00052
Yb2 0.00015 -0.00023 -0.00105
Yb3 -0.00002 0.01664 -0.00181
Yb4 -0.00029 0.00063 0.00185
Pb1 0.00007 -0.00028 -0.00049
Pb2 -0.00003 0.00793 -0.00050
Pb3 0.00006 -0.00025 -0.00049

N4 moved by 0.00001 -0.01499 0.00055; energy -112022.964296
N1 0.00228 0.00197 -0.00006
N2 0.00166 -0.00062 0.00059
N3 -0.00026 -0.00152 0.00004
N4 -0.00007 0.10011 -0.00417
N5 -0.00327 -0.00376 -0.00006
N6 0.00074 -0.00042 -0.00020
N7 -0.00063 0.00084 0.00058
N8 0.00345 0.00322 -0.00088
N9 0.00048 0.00093 -0.00049
N10 0.00005 -0.02681 0.00158
N11 -0.00203 0.00073 0.00002
N12 -0.00264 -0.00207 0.00060
Se1 0.00014 -0.00048 0.00011
Se2 -0.00003 -0.00018 -0.00002
Se3 0.00003 -0.01418 0.00012
Yb1 0.00013 -0.02868 0.00129
Yb2 0.00015 -0.00036 -0.00111
Yb3 0.00002 -0.01899 0.00046
Yb4 -0.00029 0.00007 0.00230
Pb1 0.00008 -0.00013 -0.00124
Pb2 -0.00001 -0.00953 0.00101
Pb3 0.00006 -0.00016 -0.00050

N4 moved by -0.00004 -0.00069 0.01498; energy -112022.963857
N1 0.00268 0.00246 -0.00003
N2 0.00123 -0.00029 0.00067
N3 -0.00027 -0.00029 0.00461
N4 0.00043 0.00484 -0.16027
N5 -0.00328 -0.00377 -0.00007
N6 0.00076 -0.00044 -0.00020
N7 -0.00065 0.00086 0.00058
N8 0.00345 0.00323 -0.00089
N9 0.00048 0.00109 0.00125
N10 0.00010 -0.00403 -0.02441
N11 -0.00160 0.00038 0.00011
N12 -0.00306 -0.00255 0.00073
Se1 0.00014 -0.00024 0.00203
Se2 -0.00006 0.00060 0.01495
Se3 0.00004 -0.00206 -0.00832
Yb1 -0.00012 0.00198 0.08293
Yb2 0.00015 -0.00039 -0.00233
Yb3 -0.00017 -0.00059 0.06071
Yb4 -0.00030 0.00055 0.00446
Pb1 0.00007 -0.00023 0.00078
Pb2 -0.00009 -0.00074 0.02576
Pb3 0.00006 -0.00038 -0.00306

N4 moved by 0.00004 0.00069 -0.01498; energy -112022.963864
N1 0.00185 0.00145 -0.00009
N2 0.00209 -0.00098 0.00054
N3 -0.00024 -0.00020 -0.00506
N4 -0.00041 0.00010 0.16117
N5 -0.00327 -0.00375 -0.00005
N6 0.00073 -0.00039 -0.00019
N7 -0.00061 0.00082 0.00059
N8 0.00344 0.00321 -0.00087
N9 0.00048 0.00107 -0.00220
N10 -0.00005 0.00215 0.02393
N11 -0.00247 0.00106 -0.00008
N12 -0.00221 -0.00157 0.00046
Se1 0.00013 -0.00056 -0.00191
Se2 0.00002 -0.00042 -0.01364
Se3 -0.00001 0.00072 0.00872
Yb1 0.00032 -0.00015 -0.08029
Yb2 0.00015 -0.00019 0.00039
Yb3 0.00017 -0.00131 -0.06265
Yb4 -0.00028 0.00013 -0.00045
Pb1 0.00008 -0.00018 -0.00221
Pb2 0.00005 -0.00100 -0.02821
Pb3 0.00005 -0.00003 0.00210

N5 moved by 0.01500 0.00001 0.00004; energy -112022.959441
N1 0.00226 0.00197 -0.00001
N2 0.00305 -0.00075 0.00038
N3 -0.00026 -0.00025 -0.00014
N4 0.00002 0.00247 -0.00038
N5 -0.74717 -1.08983 0.03033
N6 0.00211 -0.00070 -0.00016
N7 -0.00097 0.00110 -0.00002
N8 0.74530 1.08934 -0.03117
N9 0.00048 0.00108 -0.00045
N10 0.00003 -0.00091 -0.00020
N11 -0.00240 0.00081 0.00066
N12 -0.00263 -0.00207 0.00063
Se1 0.00014 -0.00040 0.00007
Se2 -0.00002 0.00008 0.00060
Se3 0.00001 -0.00069 0.00005
Yb1 0.00010 0.00085 0.00058
Yb2 0.00015 -0.00029 -0.00102
Yb3 0.00000 -0.00095 -0.00077
Yb4 -0.00029 0.00034 0.00201
Pb1 0.00007 -0.00020 -0.00076
Pb2 -0.00002 -0.00081 0.00023
Pb3 0.00006 -0.00020 -0.00048

N5 moved by -0.01500 -0.00001 -0.00004; energy -112022.959588
N1 0.00228 0.00196 -0.00010
N2 0.00027 -0.00050 0.00078
N3 -0.00026 -0.00025 -0.00012
N4 0.00002 0.00247 -0.00037
N5 0.73109 1.01818 -0.02856
N6 -0.00062 -0.00012 -0.00020
N7 -0.00028 0.00055 0.00120
N8 -0.72889 -1.01874 0.02752
N9 0.00048 0.00108 -0.00043
N10 0.00003 -0.00091 -0.00017
N11 -0.00165 0.00061 -0.00064
N12 -0.00265 -0.00207 0.00056
Se1 0.00014 -0.00040 0.00007
Se2 -0.00001 0.00008 0.00063
Se3 0.00001 -0.00069 0.00006
Yb1 0.00010 0.00085 0.00059
Yb2 0.00015 -0.00030 -0.00103
Yb3 0.00000 -0.00095 -0.00078
Yb4 -0.00029 0.00034 0.00200
Pb1 0.00007 -0.00021 -0.00073
Pb2 -0.00002 -0.00081 0.00022
Pb3 0.00006 -0.00020 -0.00051

N5 moved by -0.00001 0.01499 -0.00055; energy -112022.953406
N1 0.00227 0.00197 0.00000
N2 0.00220 -0.00069 0.00160
N3 -0.00026 -0.00025 -0.00014
N4 0.00002 0.00247 -0.00039
N5 -1.11242 -1.56947 0.04320
N6 0.00104 -0.00071 -0.00117
N7 -0.00093 0.00208 0.00048
N8 1.11265 1.56691 -0.04417
N9 0.00048 0.00108 -0.00045
N10 0.00003 -0.00091 -0.00019
N11 -0.00260 0.00188 0.00009
N12 -0.00264 -0.00207 0.00064
Se1 0.00014 -0.00040 0.00007
Se2 -0.00002 0.00008 0.00059
Se3 0.00001 -0.00069 0.00005
Yb1 0.00010 0.00085 0.00058
Yb2 0.00015 -0.00029 -0.00102
Yb3 0.00000 -0.00095 -0.00077
Yb4 -0.00029 0.00034 0.00201
Pb1 0.00007 -0.00020 -0.00079
Pb2 -0.00002 -0.00081 0.00023
Pb3 0.00006 -0.00020 -0.00047

N5 moved by 0.00001 -0.01499 0.00055; energy -112022.954056
N1 0.00227 0.00195 -0.00012
N2 0.00110 -0.00058 -0.00043
N3 -0.00026 -0.00025 -0.00012
N4 0.00002 0.00247 -0.00037
N5 0.99568 1.45439 -0.04075
N6 0.00041 -0.00011 0.00080
N7 -0.00029 -0.00042 0.00069
N8 -0.99554 -1.45283 0.03985
N9 0.00048 0.00108 -0.00043
N10 0.00003 -0.00091 -0.00017
N11 -0.00143 -0.00044 -0.00006
N12 -0.00264 -0.00207 0.00055
Se1 0.00014 -0.00040 0.00007
Se2 -0.00002 0.00009 0.00065
Se3 0.00001 -0.00069 0.00006
Yb1 0.00010 0.00085 0.00059
Yb2 0.00015 -0.00030 -0.00103
Yb3 0.00000 -0.00095 -0.00078
Yb4 -0.00029 0.00034 0.00200
Pb1 0.00007 -0.00021 -0.00070
Pb2 -0.00002 -0.00081 0.00022
Pb3 0.00006 -0.00020 -0.00051

N5 moved by -0.00004 -0.00069 0.01498; energy -112022.964957
N1 0.00222 0.00191 -0.00012
N2 0.00148 0.00043 0.00194
N3 -0.00026 -0.00025 -0.00014
N4 0.00002 0.00247 -0.00039
N5 0.08478 0.12230 -0.00972
N6 0.00070 -0.00136 0.00153
N7 -0.00121 0.00080 0.00096
N8 -0.08440 -0.12279 0.00511
N9 0.00048 0.00108 -0.00045
N10 0.00003 -0.00091 -0.00018
N11 -0.00142 0.00062 0.00046
N12 -0.00260 -0.00203 0.00055
Se1 0.00014 -0.00040 0.00006
Se2 -0.00002 0.00009 0.00058
Se3 0.00001 -0.00069 0.00005
Yb1 0.00010 0.00085 0.00059
Yb2 0.00015 -0.00030 -0.00102
Yb3 0.00000 -0.00095 -0.00078
Yb4 -0.00029 0.00034 0.00201
Pb1 0.00007 -0.00022 -0.00080
Pb2 -0.00002 -0.00081 0.00023
Pb3 0.00006 -0.00020 -0.00050

N5 moved by 0.00004 0.00069 -0.01498; energy -112022.964982
N1 0.00232 0.00202 0.00001
N2 0.00183 -0.00174 -0.00079
N3 -0.00026 -0.00025 -0.00013
N4 0.00002 0.00247 -0.00037
N5 -0.07441 -0.10538 0.00514
N6 0.00077 0.00049 -0.00185
N7 -0.00006 0.00087 0.00024
N8 0.07443 0.10488 -0.00241
N9 0.00048 0.00108 -0.00044
N10 0.00003 -0.00091 -0.00019
N11 -0.00266 0.00082 -0.00046
N12 -0.00268 -0.00211 0.00063
Se1 0.00014 -0.00040 0.00008
Se2 -0.00002 0.00008 0.00066
Se3 0.00001 -0.00069 0.00006
Yb1 0.00010 0.00085 0.00058
Yb2 0.00015 -0.00030 -0.00102
Yb3 0.00000 -0.00095 -0.00078
Yb4 -0.00029 0.00034 0.00200
Pb1 0.00007 -0.00019 -0.00069
Pb2 -0.00002 -0.00081 0.00022
Pb3 0.00006 -0.00020 -0.00049

N6 moved by 0.01500 0.00001 0.00004; energy -112022.959411
N1 0.00368 0.00206 0.00017
N2 0.00165 -0.00064 0.00055
N3 -0.00026 -0.00025 -0.00012
N4 0.00002 0.00247 -0.00036
N5 -0.00190 -0.00346 -0.00009
N6 -0.75697 1.08840 -0.04948
N7 0.75502 -1.08801 0.04973
N8 0.00312 0.00295 -0.00026
N9 0.00048 0.00108 -0.00042
N10 0.00003 -0.00091 -0.00017
N11 -0.00202 0.00073 -0.00002
N12 -0.00304 -0.00216 -0.00004
Se1 0.00013 -0.00040 0.00009
Se2 -0.00002 0.00008 0.00062
Se3 0.00001 -0.00069 0.00007
Yb1 0.00010 0.00085 0.00058
Yb2 0.00015 -0.00029 -0.00102
Yb3 0.00000 -0.00095 -0.00079
Yb4 -0.00029 0.00034 0.00199
Pb1 0.00007 -0.00020 -0.00077
Pb2 -0.00002 -0.00081 0.00021
Pb3 0.00006 -0.00021 -0.00048

N6 moved by -0.01500 -0.00001 -0.00004; energy -112022.959442
N1 0.00084 0.00185 -0.00024
N2 0.00167 -0.00063 0.00064
N3 -0.00026 -0.00025 -0.00014
N4 0.00002 0.00247 -0.00039
N5 -0.00464 -0.00408 -0.00006
N6 0.74774 -1.02401 0.04624
N7 -0.74558 1.02442 -0.04572
N8 0.00377 0.00352 -0.00152
N9 0.00048 0.00108 -0.00046
N10 0.00003 -0.00091 -0.00020
N11 -0.00205 0.00073 0.00005
N12 -0.00222 -0.00194 0.00124
Se1 0.00014 -0.00040 0.00005
Se2 -0.00002 0.00008 0.00061
Se3 0.00001 -0.00069 0.00005
Yb1 0.00010 0.00085 0.00060
Yb2 0.00015 -0.00030 -0.00103
Yb3 0.00000 -0.00095 -0.00076
Yb4 -0.00029 0.00034 0.00201
Pb1 0.00007 -0.00020 -0.00072
Pb2 -0.00002 -0.00081 0.00024
Pb3 0.00006 -0.00019 -0.00050

N6 moved by -0.00001 0.01499 -0.00055; energy -112022.954080
N1 0.00170 0.00195 0.00095
N2 0.00167 -0.00063 0.00066
N3 -0.00026 -0.00025 -0.00015
N4 0.00002 0.00247 -0.00040
N5 -0.00357 -0.00407 -0.00107
N6 1.00577 -1.44503 0.06472
N7 -1.00570 1.44330 -0.06437
N8 0.00374 0.00448 -0.00098
N9 0.00048 0.00108 -0.00046
N10 0.00003 -0.00091 -0.00021
N11 -0.00204 0.00073 0.00006
N12 -0.00201 -0.00091 0.00070
Se1 0.00013 -0.00040 0.00003
Se2 -0.00002 0.00008 0.00061
Se3 0.00001 -0.00069 0.00004
Yb1 0.00010 0.00085 0.00061
Yb2 0.00015 -0.00030 -0.00102
Yb3 0.00000 -0.00095 -0.00076
Yb4 -0.00029 0.00034 0.00202
Pb1 0.00007 -0.00020 -0.00071
Pb2 -0.00002 -0.00081 0.00025
Pb3 0.00006 -0.00019 -0.00053

N6 moved by 0.00001 -0.01499 0.00055; energy -112022.953564
N1 0.00281 0.00197 -0.00104
N2 0.00166 -0.00065 0.00054
N3 -0.00026 -0.00025 -0.00011
N4 0.00002 0.00247 -0.00035
N5 -0.00300 -0.00347 0.00093
N6 -1.11448 1.54961 -0.07031
N7 1.11466 -1.54713 0.07074
N8 0.00318 0.00198 -0.00079
N9 0.00048 0.00108 -0.00043
N10 0.00003 -0.00091 -0.00016
N11 -0.00203 0.00073 -0.00003
N12 -0.00323 -0.00320 0.00048
Se1 0.00014 -0.00040 0.00011
Se2 -0.00002 0.00008 0.00062
Se3 0.00001 -0.00069 0.00007
Yb1 0.00010 0.00085 0.00057
Yb2 0.00015 -0.00029 -0.00103
Yb3 0.00000 -0.00095 -0.00080
Yb4 -0.00029 0.00034 0.00199
Pb1 0.00007 -0.00020 -0.00078
Pb2 -0.00002 -0.00081 0.00020
Pb3 0.00006 -0.00021 -0.00046

N6 moved by -0.00004 -0.00069 0.01498; energy -112022.964958
N1 0.00240 0.00311 0.00135
N2 0.00171 -0.00069 0.00054
N3 -0.00026 -0.00025 -0.00014
N4 0.00002 0.00247 -0.00038
N5 -0.00325 -0.00465 0.00160
N6 -0.08539 0.12078 -0.00777
N7 0.08537 -0.12043 0.00449
N8 0.00402 0.00319 -0.00051
N9 0.00048 0.00108 -0.00044
N10 0.00003 -0.00091 -0.00019
N11 -0.00207 0.00076 -0.00003
N12 -0.00325 -0.00218 0.00106
Se1 0.00014 -0.00040 0.00003
Se2 -0.00002 0.00008 0.00061
Se3 0.00001 -0.00069 0.00006
Yb1 0.00010 0.00085 0.00059
Yb2 0.00015 -0.00029 -0.00102
Yb3 0.00000 -0.00095 -0.00078
Yb4 -0.00029 0.00034 0.00200
Pb1 0.00007 -0.00020 -0.00075
Pb2 -0.00002 -0.00081 0.00023
Pb3 0.00006 -0.00022 -0.00054

N6 moved by 0.00004 0.00069 -0.01498; energy -112022.964930
N1 0.00213 0.00086 -0.00141
N2 0.00161 -0.00058 0.00066
N3 -0.00026 -0.00025 -0.00013
N4 0.00002 0.00247 -0.00037
N5 -0.00330 -0.00283 -0.00178
N6 0.10364 -0.14555 0.01296
N7 -0.10335 0.14595 -0.00886
N8 0.00285 0.00326 -0.00129
N9 0.00048 0.00108 -0.00045
N10 0.00003 -0.00091 -0.00018
N11 -0.00200 0.00069 0.00006
N12 -0.00204 -0.00195 0.00016
Se1 0.00014 -0.00040 0.00011
Se2 -0.00002 0.00008 0.00062
Se3 0.00001 -0.00069 0.00006
Yb1 0.00010 0.00085 0.00059
Yb2 0.00015 -0.00030 -0.00103
Yb3 0.00000 -0.00095 -0.00078
Yb4 -0.00029 0.00034 0.00200
Pb1 0.00007 -0.00020 -0.00074
Pb2 -0.00002 -0.00081 0.00022
Pb3 0.00006 -0.00018 -0.00044

N7 moved by 0.01500 0.00001 0.00004; energy -112022.959444
N1 0.00192 0.00192 0.00057
N2 0.00168 -0.00063 0.00063
N3 -0.00026 -0.00025 -0.00014
N4 0.00002 0.00247 -0.00040
N5 -0.00362 -0.00412 -0.00065
N6 0.74569 -1.02405 0.04607
N7 -0.74759 1.02442 -0.04554
N8 0.00481 0.00354 -0.00092
N9 0.00048 0.00108 -0.00047
N10 0.00003 -0.00091 -0.00020
N11 -0.00204 0.00073 0.00006
N12 -0.00128 -0.00195 0.00042
Se1 0.00013 -0.00040 0.00005
Se2 -0.00002 0.00008 0.00061
Se3 0.00001 -0.00069 0.00005
Yb1 0.00010 0.00085 0.00060
Yb2 0.00015 -0.00030 -0.00102
Yb3 0.00000 -0.00095 -0.00076
Yb4 -0.00029 0.00034 0.00202
Pb1 0.00007 -0.00020 -0.00072
Pb2 -0.00002 -0.00081 0.00024
Pb3 0.00005 -0.00020 -0.00050

N7 moved by -0.01500 -0.00001 -0.00004; energy -112022.959410
N1 0.00261 0.00198 -0.00067
N2 0.00165 -0.00064 0.00057
N3 -0.00026 -0.00025 -0.00012
N4 0.00002 0.00247 -0.00036
N5 -0.00293 -0.00343 0.00053
N6 -0.75490 1.08848 -0.04931
N7 0.75706 -1.08800 0.04955
N8 0.00207 0.00291 -0.00088
N9 0.00048 0.00108 -0.00042
N10 0.00003 -0.00091 -0.00016
N11 -0.00203 0.00073 -0.00003
N12 -0.00398 -0.00217 0.00081
Se1 0.00014 -0.00039 0.00009
Se2 -0.00002 0.00008 0.00062
Se3 0.00001 -0.00069 0.00007
Yb1 0.00010 0.00085 0.00057
Yb2 0.00015 -0.00029 -0.00102
Yb3 0.00000 -0.00095 -0.00079
Yb4 -0.00029 0.00034 0.00199
Pb1 0.00007 -0.00020 -0.00077
Pb2 -0.00002 -0.00081 0.00021
Pb3 0.00006 -0.00021 -0.00049

N7 moved by -0.00001 0.01499 -0.00055; energy -112022.953570
N1 0.00283 0.00312 -0.00019
N2 0.00166 -0.00064 0.00056
N3 -0.00026 -0.00025 -0.00012
N4 0.00002 0.00247 -0.00036
N5 -0.00299 -0.00252 -0.00004
N6 -1.11449 1.54755 -0.07030
N7 1.11460 -1.54919 0.07089
N8 0.00317 0.00300 0.00012
N9 0.00048 0.00108 -0.00043
N10 0.00003 -0.00091 -0.00016
N11 -0.00203 0.00073 -0.00004
N12 -0.00320 -0.00221 -0.00046
Se1 0.00014 -0.00040 0.00010
Se2 -0.00002 0.00008 0.00062
Se3 0.00001 -0.00069 0.00007
Yb1 0.00010 0.00085 0.00057
Yb2 0.00015 -0.00030 -0.00102
Yb3 0.00000 -0.00095 -0.00079
Yb4 -0.00029 0.00034 0.00199
Pb1 0.00007 -0.00020 -0.00077
Pb2 -0.00002 -0.00081 0.00021
Pb3 0.00006 -0.00020 -0.00045

N7 moved by 0.00001 -0.01499 0.00055; energy -112022.954074
N1 0.00168 0.00078 0.00007
N2 0.00166 -0.00063 0.00064
N3 -0.00026 -0.00025 -0.00015
N4 0.00002 0.00247 -0.00040
N5 -0.00358 -0.00502 -0.00007
N6 1.00578 -1.44289 0.06471
N7 -1.00564 1.44535 -0.06453
N8 0.00375 0.00345 -0.00191
N9 0.00048 0.00108 -0.00046
N10 0.00003 -0.00091 -0.00020
N11 -0.00204 0.00072 0.00007
N12 -0.00205 -0.00192 0.00167
Se1 0.00014 -0.00040 0.00003
Se2 -0.00002 0.00008 0.00061
Se3 0.00001 -0.00069 0.00005
Yb1 0.00010 0.00085 0.00060
Yb2 0.00015 -0.00030 -0.00102
Yb3 0.00000 -0.00095 -0.00076
Yb4 -0.00029 0.00034 0.00202
Pb1 0.00007 -0.00020 -0.00072
Pb2 -0.00002 -0.00081 0.00024
Pb3 0.00005 -0.00020 -0.00053

N7 moved by -0.00004 -0.00069 0.01498; energy -112022.964936
N1 0.00287 0.00188 0.00048
N2 0.00170 -0.00067 0.00056
N3 -0.00026 -0.00025 -0.00014
N4 0.00002 0.00247 -0.00038
N5 -0.00389 -0.00391 0.00029
N6 0.10350 -0.14558 0.00925
N7 -0.10322 0.14616 -0.01259
N8 0.00345 0.00428 0.00055
N9 0.00048 0.00108 -0.00044
N10 0.00003 -0.00091 -0.00019
N11 -0.00209 0.00078 -0.00004
N12 -0.00279 -0.00307 0.00222
Se1 0.00014 -0.00040 0.00002
Se2 -0.00002 0.00008 0.00061
Se3 0.00001 -0.00069 0.00005
Yb1 0.00010 0.00085 0.00059
Yb2 0.00015 -0.00029 -0.00102
Yb3 0.00000 -0.00095 -0.00077
Yb4 -0.00029 0.00034 0.00200
Pb1 0.00007 -0.00020 -0.00075
Pb2 -0.00002 -0.00081 0.00023
Pb3 0.00006 -0.00020 -0.00056

N7 moved by 0.00004 0.00069 -0.01498; energy -112022.964952
N1 0.00168 0.00203 -0.00056
N2 0.00162 -0.00060 0.00064
N3 -0.00026 -0.00025 -0.00012
N4 0.00002 0.00247 -0.00037
N5 -0.00264 -0.00362 -0.00043
N6 -0.08530 0.12090 -0.00410
N7 0.08519 -0.12054 0.00819
N8 0.00345 0.00212 -0.00237
N9 0.00048 0.00108 -0.00045
N10 0.00003 -0.00091 -0.00018
N11 -0.00198 0.00068 0.00007
N12 -0.00248 -0.00111 -0.00097
Se1 0.00014 -0.00040 0.00011
Se2 -0.00002 0.00008 0.00062
Se3 0.00001 -0.00069 0.00006
Yb1 0.00010 0.00085 0.00059
Yb2 0.00015 -0.00030 -0.00103
Yb3 0.00000 -0.00095 -0.00078
Yb4 -0.00029 0.00034 0.00200
Pb1 0.00007 -0.00020 -0.00074
Pb2 -0.00002 -0.00081 0.00022
Pb3 0.00006 -0.00021 -0.00042

N8 moved by 0.01500 0.00001 0.00004; energy -112022.959590
N1 0.00228 0.00196 -0.00009
N2 0.00128 -0.00056 -0.00002
N3 -0.00026 -0.00025 -0.00012
N4 0.00002 0.00247 -0.00037
N5 0.72907 1.01822 -0.02839
N6 0.00042 -0.00010 0.00041
N7 0.00074 0.00054 0.00059
N8 -0.73090 -1.01872 0.02733
N9 0.00048 0.00108 -0.00043
N10 0.00003 -0.00091 -0.00016
N11 -0.00067 0.00060 0.00019
N12 -0.00265 -0.00207 0.00055
Se1 0.00014 -0.00040 0.00007
Se2 -0.00002 0.00008 0.00063
Se3 0.00001 -0.00069 0.00006
Yb1 0.00010 0.00085 0.00059
Yb2 0.00015 -0.00030 -0.00103
Yb3 0.00000 -0.00095 -0.00078
Yb4 -0.00029 0.00034 0.00199
Pb1 0.00007 -0.00020 -0.00073
Pb2 -0.00002 -0.00081 0.00022
Pb3 0.00006 -0.00020 -0.00051

N8 moved by -0.01500 -0.00001 -0.00004; energy -112022.959439
N1 0.00226 0.00197 -0.00003
N2 0.00203 -0.00069 0.00121
N3 -0.00026 -0.00025 -0.00014
N4 0.00002 0.00247 -0.00038
N5 -0.74512 -1.08989 0.03016
N6 0.00107 -0.00071 -0.00079
N7 -0.00200 0.00112 0.00061
N8 0.74735 1.08930 -0.03097
N9 0.00048 0.00108 -0.00045
N10 0.00003 -0.00091 -0.00020
N11 -0.00339 0.00083 -0.00019
N12 -0.00263 -0.00207 0.00064
Se1 0.00014 -0.00040 0.00007
Se2 -0.00001 0.00008 0.00060
Se3 0.00001 -0.00069 0.00005
Yb1 0.00010 0.00085 0.00058
Yb2 0.00015 -0.00029 -0.00102
Yb3 0.00000 -0.00095 -0.00077
Yb4 -0.00029 0.00034 0.00201
Pb1 0.00007 -0.00020 -0.00076
Pb2 -0.00002 -0.00081 0.00023
Pb3 0.00006 -0.00020 -0.00048

N8 moved by -0.00001 0.01499 -0.00055; energy -112022.954049
N1 0.00227 0.00196 -0.00010
N2 0.00106 0.00053 0.00045
N3 -0.00026 -0.00025 -0.00012
N4 0.00002 0.00247 -0.00037
N5 0.99571 1.45230 -0.04071
N6 0.00042 0.00085 -0.00019
N7 -0.00030 0.00061 0.00161
N8 -0.99549 -1.45485 0.03996
N9 0.00048 0.00108 -0.00043
N10 0.00003 -0.00091 -0.00017
N11 -0.00146 0.00058 -0.00103
N12 -0.00264 -0.00206 0.00054
Se1 0.00014 -0.00040 0.00007
Se2 -0.00002 0.00008 0.00065
Se3 0.00001 -0.00069 0.00006
Yb1 0.00010 0.00085 0.00059
Yb2 0.00015 -0.00030 -0.00103
Yb3 0.00000 -0.00095 -0.00078
Yb4 -0.00029 0.00034 0.00199
Pb1 0.00007 -0.00020 -0.00070
Pb2 -0.00002 -0.00081 0.00022
Pb3 0.00006 -0.00020 -0.00051

N8 moved by 0.00001 -0.01499 0.00055; energy -112022.953413
N1 0.00227 0.00197 -0.00001
N2 0.00223 -0.00178 0.00075
N3 -0.00026 -0.00025 -0.00014
N4 0.00002 0.00247 -0.00039
N5 -1.11245 -1.56745 0.04315
N6 0.00104 -0.00166 -0.00020
N7 -0.00092 0.00106 -0.00042
N8 1.11260 1.56897 -0.04428
N9 0.00048 0.00108 -0.00045
N10 0.00003 -0.00091 -0.00019
N11 -0.00258 0.00087 0.00104
N12 -0.00264 -0.00208 0.00065
Se1 0.00014 -0.00040 0.00007
Se2 -0.00002 0.00008 0.00059
Se3 0.00001 -0.00069 0.00005
Yb1 0.00010 0.00085 0.00058
Yb2 0.00015 -0.00029 -0.00102
Yb3 0.00000 -0.00095 -0.00077
Yb4 -0.00029 0.00034 0.00201
Pb1 0.00007 -0.00021 -0.00079
Pb2 -0.00002 -0.00081 0.00023
Pb3 0.00006 -0.00020 -0.00047

N8 moved by -0.00004 -0.00069 0.01498; energy -112022.964968
N1 0.00223 0.00193 -0.00010
N2 0.00112 -0.00069 0.00105
N3 -0.00026 -0.00025 -0.00014
N4 0.00002 0.00247 -0.00039
N5 -0.07432 -0.10551 0.00146
N6 0.00139 -0.00055 0.00020
N7 -0.00066 0.00194 0.00207
N8 0.07429 0.10499 -0.00609
N9 0.00048 0.00108 -0.00045
N10 0.00003 -0.00091 -0.00018
N11 -0.00191 -0.00022 0.00159
N12 -0.00259 -0.00202 0.00054
Se1 0.00014 -0.00040 0.00006
Se2 -0.00002 0.00008 0.00057
Se3 0.00001 -0.00069 0.00005
Yb1 0.00010 0.00085 0.00059
Yb2 0.00015 -0.00030 -0.00102
Yb3 0.00000 -0.00095 -0.00078
Yb4 -0.00029 0.00034 0.00201
Pb1 0.00007 -0.00020 -0.00081
Pb2 -0.00002 -0.00081 0.00023
Pb3 0.00006 -0.00020 -0.00049

N8 moved by 0.00004 0.00069 -0.01498; energy -112022.964971
N1 0.00231 0.00200 -0.00001
N2 0.00222 -0.00057 0.00011
N3 -0.00026 -0.00025 -0.00013
N4 0.00002 0.00247 -0.00037
N5 0.08464 0.12233 -0.00605
N6 0.00011 -0.00028 -0.00056
N7 -0.00058 -0.00022 -0.00085
N8 -0.08431 -0.12299 0.00883
N9 0.00048 0.00108 -0.00044
N10 0.00003 -0.00091 -0.00019
N11 -0.00215 0.00172 -0.00163
N12 -0.00269 -0.00212 0.00064
Se1 0.00014 -0.00040 0.00007
Se2 -0.00002 0.00009 0.00066
Se3 0.00001 -0.00069 0.00006
Yb1 0.00010 0.00085 0.00058
Yb2 0.00015 -0.00030 -0.00102
Yb3 0.00000 -0.00095 -0.00078
Yb4 -0.00029 0.00034 0.00200
Pb1 0.00007 -0.00021 -0.00068
Pb2 -0.00002 -0.00081 0.00022
Pb3 0.00006 -0.00020 -0.00049

N9 moved by 0.01500 0.00001 0.00004; energy -112022.963990
N1 0.00229 0.00198 0.00000
N2 0.00166 -0.00063 0.00060
N3 0.02220 -0.00030 -0.00019
N4 -0.00051 0.00247 -0.00039
N5 -0.00327 -0.00376 -0.00006
N6 0.00074 -0.00042 -0.00020
N7 -0.00063 0.00084 0.00058
N8 0.00345 0.00322 -0.00088
N9 -0.14399 0.00085 -0.00374
N10 -0.00056 -0.00091 -0.00014
N11 -0.00203 0.00072 0.00002
N12 -0.00264 -0.00208 0.00053
Se1 0.00890 -0.00042 0.00005
Se2 -0.00007 0.00008 0.00063
Se3 -0.00442 -0.00067 0.00015
Yb1 0.00020 0.00086 0.00057
Yb2 0.02431 -0.00027 -0.00062
Yb3 0.00097 -0.00096 -0.00081
Yb4 0.08617 0.00060 0.00485
Pb1 0.00010 -0.00021 -0.00077
Pb2 -0.00051 -0.00081 0.00026
Pb3 0.00766 -0.00020 -0.00047

N9 moved by -0.01500 -0.00001 -0.00004; energy -112022.963974
N1 0.00225 0.00195 -0.00012
N2 0.00166 -0.00063 0.00060
N3 -0.02270 -0.00036 -0.00031
N4 0.00060 0.00247 -0.00038
N5 -0.00327 -0.00376 -0.00006
N6 0.00074 -0.00042 -0.00020
N7 -0.00063 0.00084 0.00058
N8 0.00345 0.00322 -0.00088
N9 0.14502 0.00103 -0.00299
N10 0.00047 -0.00091 -0.00013
N11 -0.00203 0.00072 0.00002
N12 -0.00264 -0.00206 0.00066
Se1 -0.00856 -0.00039 -0.00001
Se2 0.00002 0.00008 0.00064
Se3 0.00449 -0.00067 0.00018
Yb1 -0.00004 0.00086 0.00056
Yb2 -0.02410 -0.00026 -0.00074
Yb3 -0.00088 -0.00096 -0.00083
Yb4 -0.08684 0.00043 0.00442
Pb1 0.00006 -0.00020 -0.00077
Pb2 0.00048 -0.00081 0.00027
Pb3 -0.00757 -0.00019 -0.00052

N9 moved by -0.00001 0.01499 -0.00055; energy -112022.964163
N1 0.00230 0.00200 -0.00006
N2 0.00166 -0.00064 0.00060
N3 -0.00021 0.03226 -0.00222
N4 0.00002 0.00262 -0.00039
N5 -0.00327 -0.00376 -0.00006
N6 0.00074 -0.00042 -0.00020
N7 -0.00063 0.00084 0.00058
N8 0.00344 0.00322 -0.00088
N9 0.00059 -0.12137 0.00428
N10 0.00003 -0.00093 -0.00019
N11 -0.00203 0.00073 0.00002
N12 -0.00265 -0.00207 0.00061
Se1 0.00014 0.01404 -0.00256
Se2 -0.00002 0.00009 0.00062
Se3 0.00001 0.00002 -0.00009
Yb1 0.00010 0.00080 0.00060
Yb2 0.00004 0.03294 -0.00317
Yb3 0.00000 -0.00084 -0.00077
Yb4 -0.00032 0.03010 0.00284
Pb1 0.00007 -0.00021 -0.00075
Pb2 -0.00002 -0.00068 0.00021
Pb3 0.00001 0.01124 0.00097

N9 moved by 0.00001 -0.01499 0.00055; energy -112022.964127
N1 0.00224 0.00193 -0.00006
N2 0.00166 -0.00063 0.00060
N3 -0.00031 -0.03270 0.00267
N4 0.00001 0.00233 -0.00030
N5 -0.00327 -0.00376 -0.00006
N6 0.00074 -0.00042 -0.00020
N7 -0.00063 0.00084 0.00058
N8 0.00344 0.00322 -0.00088
N9 0.00037 0.12402 -0.00470
N10 0.00003 -0.00089 -0.00016
N11 -0.00203 0.00072 0.00002
N12 -0.00263 -0.00207 0.00057
Se1 0.00013 -0.01484 0.00239
Se2 -0.00002 0.00008 0.00062
Se3 0.00002 -0.00141 0.00009
Yb1 0.00010 0.00090 0.00057
Yb2 0.00027 -0.03403 0.00080
Yb3 0.00000 -0.00106 -0.00078
Yb4 -0.00026 -0.02948 0.00059
Pb1 0.00007 -0.00020 -0.00076
Pb2 -0.00002 -0.00094 0.00013
Pb3 0.00010 -0.01162 -0.00176

N9 moved by -0.00004 -0.00069 0.01498; energy -112022.963815
N1 0.00170 0.00193 -0.00013
N2 0.00132 -0.00024 0.00064
N3 -0.00021 -0.00430 -0.02297
N4 0.00001 0.00256 0.00133
N5 -0.00328 -0.00377 -0.00006
N6 0.00076 -0.00043 -0.00019
N7 -0.00065 0.00085 0.00059
N8 0.00346 0.00323 -0.00089
N9 0.00093 0.00507 -0.16573
N10 0.00001 -0.00078 0.00306
N11 -0.00169 0.00034 0.00010
N12 -0.00201 -0.00207 0.00078
Se1 0.00015 -0.00606 -0.00834
Se2 -0.00002 0.00013 0.00209
Se3 0.00001 -0.00061 0.00278
Yb1 0.00011 0.00075 -0.00158
Yb2 0.00000 0.00100 0.06215
Yb3 0.00001 -0.00103 -0.00366
Yb4 -0.00055 0.00156 0.09197
Pb1 0.00008 -0.00030 -0.00327
Pb2 -0.00002 -0.00088 -0.00152
Pb3 -0.00011 0.00304 0.04283

N9 moved by 0.00004 0.00069 -0.01498; energy -112022.963816
N1 0.00283 0.00199 0.00001
N2 0.00200 -0.00103 0.00056
N3 -0.00030 0.00370 0.02248
N4 0.00003 0.00238 -0.00214
N5 -0.00326 -0.00375 -0.00005
N6 0.00072 -0.00040 -0.00020
N7 -0.00060 0.00083 0.00057
N8 0.00344 0.00321 -0.00088
N9 0.00002 -0.00303 0.16756
N10 0.00003 -0.00104 -0.00343
N11 -0.00237 0.00112 -0.00007
N12 -0.00326 -0.00206 0.00039
Se1 0.00012 0.00535 0.00872
Se2 -0.00001 0.00003 -0.00087
Se3 0.00002 -0.00077 -0.00272
Yb1 0.00009 0.00096 0.00278
Yb2 0.00029 -0.00143 -0.06437
Yb3 0.00000 -0.00088 0.00211
Yb4 -0.00004 -0.00072 -0.08643
Pb1 0.00007 -0.00011 0.00180
Pb2 -0.00002 -0.00074 0.00203
Pb3 0.00023 -0.00360 -0.04788

N10 moved by 0.01500 0.00001 0.00004; energy -112022.964148
N1 0.00226 0.00196 -0.00006
N2 0.00167 -0.00065 0.00052
N3 -0.00062 -0.00026 -0.00013
N4 0.01506 0.00250 -0.00023
N5 -0.00327 -0.00376 -0.00006
N6 0.00074 -0.00042 -0.00020
N7 -0.00063 0.00084 0.00058
N8 0.00345 0.00322 -0.00088
N9 0.00001 0.00108 -0.00048
N10 -0.12235 -0.00095 0.00223
N11 -0.00203 0.00073 0.00010
N12 -0.00263 -0.00206 0.00059
Se1 0.00014 -0.00040 0.00006
Se2 0.01064 0.00012 0.00072
Se3 0.01035 -0.00068 0.00004
Yb1 0.02511 0.00088 0.00029
Yb2 0.00022 -0.00029 -0.00103
Yb3 0.05350 -0.00103 -0.00312
Yb4 0.00065 0.00034 0.00204
Pb1 0.00777 -0.00019 -0.00077
Pb2 -0.00011 -0.00080 0.00023
Pb3 0.00007 -0.00020 -0.00047

N10 moved by -0.01500 -0.00001 -0.00004; energy -112022.964149
N1 0.00226 0.00196 -0.00006
N2 0.00165 -0.00063 0.00068
N3 0.00012 -0.00025 -0.00012
N4 -0.01495 0.00250 -0.00033
N5 -0.00327 -0.00376 -0.00006
N6 0.00074 -0.00042 -0.00020
N7 -0.00063 0.00084 0.00058
N8 0.00345 0.00322 -0.00088
N9 0.00103 0.00108 -0.00048
N10 0.12221 -0.00069 0.00288
N11 -0.00204 0.00073 -0.00007
N12 -0.00263 -0.00206 0.00059
Se1 0.00019 -0.00040 0.00005
Se2 -0.01069 0.00005 0.00066
Se3 -0.01029 -0.00070 -0.00002
Yb1 -0.02493 0.00078 0.00018
Yb2 0.00000 -0.00029 -0.00103
Yb3 -0.05340 -0.00108 -0.00339
Yb4 -0.00129 0.00035 0.00202
Pb1 -0.00761 -0.00023 -0.00080
Pb2 0.00008 -0.00080 0.00023
Pb3 0.00003 -0.00020 -0.00047

N10 moved by -0.00001 0.01499 -0.00055; energy -112022.964204
N1 0.00227 0.00197 -0.00006
N2 0.00165 -0.00063 0.00060
N3 -0.00026 -0.00026 -0.00010
N4 -0.00005 0.02844 -0.00177
N5 -0.00327 -0.00376 -0.00006
N6 0.00074 -0.00042 -0.00020
N7 -0.00063 0.00084 0.00058
N8 0.00344 0.00322 -0.00088
N9 0.00048 0.00106 -0.00044
N10 0.00007 -0.11385 0.00394
N11 -0.00205 0.00075 0.00003
N12 -0.00264 -0.00207 0.00059
Se1 0.00014 -0.00040 0.00008
Se2 -0.00005 0.02132 -0.00028
Se3 0.00001 0.00004 -0.00027
Yb1 0.00017 0.02754 0.00003
Yb2 0.00015 -0.00029 -0.00102
Yb3 -0.00002 0.02723 -0.00171
Yb4 -0.00029 0.00037 0.00201
Pb1 0.00011 0.00992 -0.00063
Pb2 -0.00002 -0.00084 0.00004
Pb3 0.00006 -0.00021 -0.00050

N10 moved by 0.00001 -0.01499 0.00055; energy -112022.964230
N1 0.00226 0.00196 -0.00006
N2 0.00168 -0.00065 0.00060
N3 -0.00026 -0.00024 -0.00019
N4 0.00009 -0.02348 0.00025
N5 -0.00327 -0.00376 -0.00006
N6 0.00074 -0.00042 -0.00020
N7 -0.00063 0.00084 0.00058
N8 0.00345 0.00322 -0.00088
N9 0.00048 0.00110 -0.00047
N10 -0.00002 0.11227 -0.00426
N11 -0.00202 0.00071 0.00000
N12 -0.00263 -0.00206 0.00059
Se1 0.00014 -0.00040 0.00004
Se2 0.00001 -0.02111 0.00186
Se3 0.00002 -0.00141 0.00058
Yb1 0.00004 -0.02612 0.00099
Yb2 0.00015 -0.00030 -0.00101
Yb3 0.00002 -0.02915 0.00059
Yb4 -0.00029 0.00030 0.00198
Pb1 0.00003 -0.01033 -0.00110
Pb2 -0.00002 -0.00077 0.00058
Pb3 0.00006 -0.00020 -0.00046

N10 moved by -0.00004 -0.00069 0.01498; energy -112022.963650
N1 0.00266 0.00244 -0.00003
N2 0.00233 -0.00061 0.00074
N3 -0.00026 -0.00008 0.00212
N4 0.00010 -0.00088 -0.02449
N5 -0.00329 -0.00377 -0.00005
N6 0.00076 -0.00045 -0.00020
N7 -0.00065 0.00086 0.00058
N8 0.00346 0.00323 -0.00087
N9 0.00047 0.00118 0.00281
N10 0.00054 0.00146 -0.18935
N11 -0.00271 0.00071 0.00024
N12 -0.00304 -0.00254 0.00073
Se1 0.00014 -0.00036 0.00158
Se2 0.00002 -0.00258 -0.00990
Se3 -0.00002 -0.00023 0.01349
Yb1 -0.00008 0.00160 0.06454
Yb2 0.00015 -0.00038 -0.00279
Yb3 -0.00023 -0.00051 0.08315
Yb4 -0.00028 0.00022 -0.00160
Pb1 -0.00009 0.00180 0.06151
Pb2 -0.00002 -0.00082 0.00111
Pb3 0.00006 -0.00030 -0.00334

N10 moved by 0.00004 0.00069 -0.01498; energy -112022.963672
N1 0.00188 0.00148 -0.00008
N2 0.00099 -0.00064 0.00047
N3 -0.00025 -0.00041 -0.00233
N4 -0.00007 0.00589 0.02388
N5 -0.00325 -0.00375 -0.00006
N6 0.00073 -0.00039 -0.00019
N7 -0.00061 0.00082 0.00059
N8 0.00343 0.00321 -0.00089
N9 0.00049 0.00098 -0.00367
N10 -0.00047 -0.00347 0.18536
N11 -0.00135 0.00073 -0.00019
N12 -0.00224 -0.00160 0.00047
Se1 0.00013 -0.00044 -0.00142
Se2 -0.00005 0.00267 0.01085
Se3 0.00005 -0.00116 -0.01346
Yb1 0.00029 0.00014 -0.06306
Yb2 0.00015 -0.00020 0.00071
Yb3 0.00023 -0.00146 -0.08617
Yb4 -0.00030 0.00046 0.00556
Pb1 0.00022 -0.00197 -0.05795
Pb2 -0.00002 -0.00080 -0.00075
Pb3 0.00005 -0.00011 0.00232

N11 moved by 0.01500 0.00001 0.00004; energy -112022.957608
N1 0.00231 0.00201 -0.00006
N2 0.98438 -1.05828 0.03434
N3 -0.00026 -0.00024 0.00022
N4 0.00001 0.00249 0.00007
N5 -0.00364 -0.00433 0.00054
N6 0.00076 -0.00042 -0.00024
N7 -0.00064 0.00085 0.00053
N8 0.00480 0.00379 -0.00072
N9 0.00048 0.00109 -0.00009
N10 0.00003 -0.00095 -0.00087
N11 -0.98655 1.05815 -0.03801
N12 -0.00268 -0.00212 0.00061
Se1 0.00014 -0.00039 0.00025
Se2 0.00018 0.00016 0.00157
Se3 0.00001 -0.00068 0.00029
Yb1 0.00011 0.00085 0.00036
Yb2 0.00015 -0.00031 -0.00128
Yb3 0.00001 -0.00095 -0.00093
Yb4 -0.00029 0.00034 0.00171
Pb1 0.00064 -0.00002 0.00267
Pb2 -0.00002 -0.00082 -0.00016
Pb3 0.00006 -0.00022 -0.00081

N11 moved by -0.01500 -0.00001 -0.00004; energy -112022.957476
N1 0.00223 0.00192 -0.00006
N2 -1.01966 1.14468 -0.03599
N3 -0.00026 -0.00026 -0.00045
N4 0.00003 0.00246 -0.00080
N5 -0.00290 -0.00321 -0.00064
N6 0.00073 -0.00042 -0.00016
N7 -0.00062 0.00084 0.00063
N8 0.00208 0.00267 -0.00103
N9 0.00048 0.00107 -0.00077
N10 0.00002 -0.00088 0.00050
N11 1.02106 -1.14435 0.04072
N12 -0.00260 -0.00203 0.00058
Se1 0.00014 -0.00041 -0.00010
Se2 -0.00020 -0.00001 -0.00035
Se3 0.00002 -0.00070 -0.00015
Yb1 0.00009 0.00085 0.00082
Yb2 0.00015 -0.00029 -0.00079
Yb3 -0.00001 -0.00094 -0.00064
Yb4 -0.00029 0.00035 0.00227
Pb1 -0.00051 -0.00038 -0.00400
Pb2 -0.00002 -0.00080 0.00058
Pb3 0.00006 -0.00019 -0.00020

N11 moved by -0.00001 0.01499 -0.00055; energy -112022.955747
N1 0.00223 0.00191 -0.00006
N2 -1.15303 1.25192 -0.03954
N3 -0.00026 -0.00026 -0.00050
N4 0.00002 0.00246 -0.00070
N5 -0.00321 -0.00262 -0.00012
N6 0.00075 -0.00042 -0.00016
N7 -0.00063 0.00085 0.00064
N8 0.00334 0.00308 -0.00191
N9 0.00048 0.00107 -0.00082
N10 0.00003 -0.00090 -0.00022
N11 1.15258 -1.25282 0.04391
N12 -0.00259 -0.00202 0.00058
Se1 0.00014 -0.00041 -0.00013
Se2 0.00010 0.00032 0.00033
Se3 0.00001 -0.00070 -0.00021
Yb1 0.00010 0.00092 0.00073
Yb2 0.00015 -0.00028 -0.00076
Yb3 0.00000 -0.00095 -0.00056
Yb4 -0.00029 0.00035 0.00232
Pb1 0.00007 -0.00053 -0.00330
Pb2 -0.00002 -0.00080 0.00061
Pb3 0.00005 -0.00019 -0.00015

N11 moved by 0.00001 -0.01499 0.00055; energy -112022.956060
N1 0.00232 0.00202 -0.00006
N2 1.05503 -1.18627 0.03858
N3 -0.00026 -0.00024 0.00027
N4 0.00001 0.00249 -0.00001
N5 -0.00336 -0.00493 0.00001
N6 0.00074 -0.00042 -0.00023
N7 -0.00063 0.00084 0.00053
N8 0.00358 0.00337 0.00017
N9 0.00048 0.00109 -0.00004
N10 0.00003 -0.00093 -0.00019
N11 -1.05535 1.18737 -0.04196
N12 -0.00269 -0.00213 0.00061
Se1 0.00014 -0.00039 0.00028
Se2 -0.00012 -0.00016 0.00096
Se3 0.00001 -0.00068 0.00034
Yb1 0.00010 0.00078 0.00042
Yb2 0.00015 -0.00031 -0.00131
Yb3 0.00000 -0.00095 -0.00101
Yb4 -0.00029 0.00033 0.00167
Pb1 0.00008 0.00013 0.00203
Pb2 -0.00002 -0.00081 -0.00020
Pb3 0.00006 -0.00022 -0.00086

N11 moved by -0.00004 -0.00069 0.01498; energy -112022.964958
N1 0.00228 0.00198 -0.00006
N2 0.09769 -0.10684 0.00633
N3 -0.00026 -0.00025 -0.00003
N4 0.00009 0.00247 -0.00027
N5 -0.00262 -0.00372 0.00043
N6 0.00071 -0.00038 -0.00024
N7 -0.00058 0.00078 0.00052
N8 0.00364 0.00223 0.00076
N9 0.00048 0.00108 -0.00034
N10 0.00011 -0.00089 0.00002
N11 -0.09930 0.10759 -0.01056
N12 -0.00265 -0.00208 0.00059
Se1 0.00014 -0.00040 0.00012
Se2 0.00027 -0.00001 0.00092
Se3 0.00002 -0.00069 0.00011
Yb1 -0.00002 0.00085 0.00083
Yb2 0.00015 -0.00030 -0.00109
Yb3 -0.00002 -0.00095 -0.00087
Yb4 -0.00029 0.00034 0.00193
Pb1 0.00014 0.00020 0.00133
Pb2 -0.00002 -0.00082 0.00014
Pb3 0.00006 -0.00021 -0.00059

N11 moved by 0.00004 0.00069 -0.01498; energy -112022.964984
N1 0.00226 0.00195 -0.00005
N2 -0.07472 0.08370 -0.00092
N3 -0.00026 -0.00025 -0.00024
N4 -0.00006 0.00248 -0.00049
N5 -0.00390 -0.00381 -0.00051
N6 0.00078 -0.00046 -0.00015
N7 -0.00067 0.00090 0.00064
N8 0.00327 0.00417 -0.00246
N9 0.00048 0.00108 -0.00055
N10 -0.00006 -0.00093 -0.00041
N11 0.07555 -0.08421 0.00639
N12 -0.00263 -0.00206 0.00059
Se1 0.00014 -0.00040 0.00001
Se2 -0.00032 0.00018 0.00030
Se3 0.00001 -0.00070 0.00000
Yb1 0.00023 0.00086 0.00033
Yb2 0.00015 -0.00029 -0.00095
Yb3 0.00002 -0.00095 -0.00068
Yb4 -0.00029 0.00034 0.00208
Pb1 0.00001 -0.00061 -0.00288
Pb2 -0.00002 -0.00080 0.00031
Pb3 0.00006 -0.00020 -0.00039

N12 moved by 0.01500 0.00001 0.00004; energy -112022.957429
N1 1.00575 1.06293 0.01174
N2 0.00170 -0.00069 0.00060
N3 -0.00030 -0.00025 -0.00050
N4 0.00002 0.00246 -0.00083
N5 -0.00326 -0.00376 -0.00001
N6 0.00034 0.00019 -0.00078
N7 0.00072 0.00025 0.00040
N8 0.00344 0.00322 -0.00083
N9 0.00047 0.00109 0.00019
N10 0.00003 -0.00093 -0.00060
N11 -0.00208 0.00078 0.00001
N12 -1.00763 -1.06254 -0.00687
Se1 0.00019 -0.00056 -0.00095
Se2 -0.00002 0.00008 0.00042
Se3 0.00001 -0.00070 -0.00016
Yb1 0.00010 0.00087 0.00089
Yb2 0.00019 -0.00031 -0.00089
Yb3 0.00000 -0.00094 -0.00044
Yb4 -0.00028 0.00035 0.00220
Pb1 0.00007 -0.00019 -0.00040
Pb2 -0.00002 -0.00080 0.00061
Pb3 0.00057 -0.00056 -0.00378

N12 moved by -0.01500 -0.00001 -0.00004; energy -112022.957302
N1 -1.04248 -1.14851 -0.01252
N2 0.00163 -0.00059 0.00060
N3 -0.00022 -0.00024 0.00022
N4 0.00001 0.00248 0.00003
N5 -0.00328 -0.00376 -0.00010
N6 0.00115 -0.00100 0.00038
N7 -0.00198 0.00141 0.00075
N8 0.00345 0.00322 -0.00093
N9 0.00049 0.00107 -0.00107
N10 0.00003 -0.00089 0.00020
N11 -0.00200 0.00068 0.00002
N12 1.04366 1.14789 0.00890
Se1 0.00009 -0.00022 0.00111
Se2 -0.00002 0.00009 0.00080
Se3 0.00001 -0.00068 0.00025
Yb1 0.00010 0.00084 0.00031
Yb2 0.00011 -0.00028 -0.00117
Yb3 0.00000 -0.00095 -0.00108
Yb4 -0.00030 0.00033 0.00182
Pb1 0.00007 -0.00022 -0.00106
Pb2 -0.00002 -0.00082 -0.00012
Pb3 -0.00047 0.00015 0.00263

N12 moved by -0.00001 0.01499 -0.00055; energy -112022.956227
N1 1.05533 1.16655 0.01163
N2 0.00171 -0.00069 0.00060
N3 -0.00027 -0.00026 -0.00047
N4 0.00002 0.00246 -0.00090
N5 -0.00327 -0.00376 -0.00002
N6 0.00064 0.00073 -0.00028
N7 -0.00050 0.00069 -0.00048
N8 0.00345 0.00323 -0.00083
N9 0.00047 0.00108 -0.00043
N10 0.00003 -0.00093 -0.00068
N11 -0.00208 0.00078 0.00000
N12 -1.05551 -1.16764 -0.00720
Se1 -0.00009 -0.00007 -0.00030
Se2 -0.00002 0.00008 0.00038
Se3 0.00001 -0.00070 -0.00021
Yb1 0.00010 0.00087 0.00094
Yb2 0.00017 -0.00022 -0.00092
Yb3 0.00000 -0.00094 -0.00038
Yb4 -0.00029 0.00035 0.00223
Pb1 0.00007 -0.00019 -0.00034
Pb2 -0.00002 -0.00080 0.00067
Pb3 0.00005 -0.00063 -0.00305

N12 moved by 0.00001 -0.01499 0.00055; energy -112022.955972
N1 -1.15061 -1.22642 -0.01431
N2 0.00162 -0.00058 0.00060
N3 -0.00024 -0.00024 0.00016
N4 0.00001 0.00248 0.00010
N5 -0.00327 -0.00375 -0.00009
N6 0.00082 -0.00154 -0.00012
N7 -0.00073 0.00098 0.00162
N8 0.00344 0.00321 -0.00094
N9 0.00049 0.00108 -0.00041
N10 0.00003 -0.00089 0.00028
N11 -0.00199 0.00068 0.00003
N12 1.15003 1.22729 0.01120
Se1 0.00037 -0.00072 0.00038
Se2 -0.00002 0.00009 0.00084
Se3 0.00001 -0.00068 0.00031
Yb1 0.00010 0.00084 0.00026
Yb2 0.00013 -0.00036 -0.00110
Yb3 0.00000 -0.00096 -0.00114
Yb4 -0.00029 0.00033 0.00179
Pb1 0.00007 -0.00022 -0.00112
Pb2 -0.00002 -0.00082 -0.00019
Pb3 0.00006 0.00020 0.00185

N12 moved by -0.00004 -0.00069 0.01498; energy -112022.965029
N1 -0.03165 -0.03498 -0.00080
N2 0.00165 -0.00062 0.00060
N3 -0.00037 -0.00023 0.00001
N4 0.00002 0.00248 -0.00022
N5 -0.00324 -0.00372 -0.00010
N6 0.00012 -0.00034 0.00024
N7 -0.00083 -0.00014 0.00214
N8 0.00340 0.00316 -0.00094
N9 0.00041 0.00111 -0.00024
N10 0.00003 -0.00090 -0.00003
N11 -0.00202 0.00071 0.00002
N12 0.03259 0.03536 -0.00349
Se1 -0.00027 -0.00047 0.00048
Se2 -0.00002 0.00009 0.00069
Se3 0.00001 -0.00069 0.00014
Yb1 0.00010 0.00085 0.00048
Yb2 0.00032 -0.00029 -0.00073
Yb3 0.00000 -0.00095 -0.00090
Yb4 -0.00028 0.00033 0.00194
Pb1 0.00007 -0.00021 -0.00087
Pb2 -0.00002 -0.00081 0.00008
Pb3 -0.00001 0.00026 0.00150

N12 moved by 0.00004 0.00069 -0.01498; energy -112022.964995
N1 0.05658 0.06113 -0.00085
N2 0.00168 -0.00065 0.00060
N3 -0.00015 -0.00027 -0.00028
N4 0.00002 0.00247 -0.00053
N5 -0.00330 -0.00380 -0.00002
N6 0.00139 -0.00049 -0.00067
N7 -0.00041 0.00186 -0.00105
N8 0.00349 0.00328 -0.00083
N9 0.00055 0.00105 -0.00062
N10 0.00003 -0.00092 -0.00033
N11 -0.00205 0.00074 0.00002
N12 -0.05830 -0.06177 0.00621
Se1 0.00054 -0.00032 -0.00032
Se2 -0.00002 0.00008 0.00055
Se3 0.00001 -0.00069 -0.00002
Yb1 0.00010 0.00086 0.00070
Yb2 -0.00002 -0.00030 -0.00130
Yb3 0.00000 -0.00095 -0.00065
Yb4 -0.00030 0.00035 0.00207
Pb1 0.00007 -0.00020 -0.00062
Pb2 -0.00002 -0.00080 0.00037
Pb3 0.00013 -0.00067 -0.00242

Se1 moved by 0.01500 0.00001 0.00004; energy -112022.964812
N1 0.00257 0.00207 0.00036
N2 0.00166 -0.00063 0.00060
N3 0.01212 -0.00025 -0.00014
N4 0.00003 0.00246 -0.00036
N5 -0.00327 -0.00376 -0.00006
N6 0.00074 -0.00042 -0.00019
N7 -0.00063 0.00084 0.00058
N8 0.00344 0.00322 -0.00088
N9 0.00927 0.00112 -0.00032
N10 -0.00003 -0.00091 -0.00015
N11 -0.00203 0.00072 0.00002
N12 -0.00260 -0.00232 0.00018
Se1 -0.03409 -0.00005 -0.00058
Se2 -0.00003 0.00008 0.00065
Se3 -0.00002 -0.00069 0.00008
Yb1 0.00009 0.00088 0.00056
Yb2 -0.00071 -0.00025 -0.00047
Yb3 0.00005 -0.00097 -0.00083
Yb4 -0.00190 0.00035 0.00202
Pb1 0.00008 -0.00020 -0.00076
Pb2 0.00012 -0.00081 0.00021
Pb3 0.01516 -0.00048 -0.00055

Se1 moved by -0.01500 -0.00001 -0.00004; energy -112022.964806
N1 0.00199 0.00187 -0.00048
N2 0.00166 -0.00064 0.00060
N3 -0.01266 -0.00025 -0.00025
N4 0.00002 0.00247 -0.00038
N5 -0.00327 -0.00376 -0.00006
N6 0.00075 -0.00042 -0.00020
N7 -0.00062 0.00084 0.00058
N8 0.00344 0.00322 -0.00088
N9 -0.00830 0.00108 -0.00034
N10 0.00002 -0.00091 -0.00018
N11 -0.00203 0.00073 0.00002
N12 -0.00270 -0.00183 0.00101
Se1 0.03446 -0.00030 -0.00048
Se2 -0.00002 0.00008 0.00062
Se3 0.00008 -0.00069 0.00006
Yb1 0.00009 0.00086 0.00058
Yb2 0.00092 -0.00025 -0.00040
Yb3 -0.00001 -0.00096 -0.00079
Yb4 0.00133 0.00034 0.00205
Pb1 0.00007 -0.00020 -0.00074
Pb2 -0.00015 -0.00081 0.00024
Pb3 -0.01505 -0.00048 -0.00061

Se1 moved by -0.00001 0.01499 -0.00055; energy -112022.964958
N1 0.00234 0.00239 -0.00033
N2 0.00166 -0.00064 0.00060
N3 -0.00024 0.00016 0.00078
N4 0.00002 0.00256 -0.00030
N5 -0.00327 -0.00376 -0.00006
N6 0.00075 -0.00042 -0.00019
N7 -0.00063 0.00084 0.00058
N8 0.00344 0.00322 -0.00088
N9 0.00045 0.01551 -0.00473
N10 0.00003 -0.00091 -0.00020
N11 -0.00203 0.00073 0.00002
N12 -0.00278 -0.00174 0.00051
Se1 0.00029 -0.01363 0.00219
Se2 -0.00002 0.00008 0.00062
Se3 0.00002 -0.00096 -0.00007
Yb1 0.00010 0.00086 0.00059
Yb2 0.00010 0.00291 -0.00070
Yb3 0.00000 -0.00095 -0.00076
Yb4 -0.00028 -0.00223 0.00318
Pb1 0.00007 -0.00020 -0.00075
Pb2 -0.00002 -0.00093 0.00015
Pb3 0.00003 -0.00289 -0.00026

Se1 moved by 0.00001 -0.01499 0.00055; energy -112022.964963
N1 0.00222 0.00155 0.00021
N2 0.00166 -0.00064 0.00060
N3 -0.00027 -0.00064 -0.00129
N4 0.00002 0.00238 -0.00048
N5 -0.00327 -0.00376 -0.00006
N6 0.00074 -0.00042 -0.00020
N7 -0.00063 0.00084 0.00058
N8 0.00344 0.00322 -0.00088
N9 0.00050 -0.01321 0.00472
N10 0.00003 -0.00091 -0.00017
N11 -0.00204 0.00073 0.00001
N12 -0.00251 -0.00241 0.00066
Se1 -0.00002 0.01422 -0.00258
Se2 -0.00002 0.00009 0.00061
Se3 0.00001 -0.00042 0.00020
Yb1 0.00010 0.00085 0.00059
Yb2 0.00020 -0.00346 -0.00141
Yb3 0.00000 -0.00094 -0.00080
Yb4 -0.00030 0.00288 0.00069
Pb1 0.00007 -0.00020 -0.00074
Pb2 -0.00002 -0.00068 0.00033
Pb3 0.00009 0.00093 -0.00063

Se1 moved by -0.00004 -0.00069 0.01498; energy -112022.964588
N1 0.00323 0.00211 0.00057
N2 0.00149 -0.00043 0.00062
N3 -0.00029 0.00072 0.01340
N4 0.00002 0.00250 0.00158
N5 -0.00327 -0.00376 -0.00006
N6 0.00076 -0.00046 -0.00024
N7 -0.00065 0.00088 0.00054
N8 0.00344 0.00322 -0.00089
N9 0.00052 -0.00241 -0.00879
N10 0.00001 -0.00084 0.00134
N11 -0.00186 0.00053 0.00006
N12 -0.00365 -0.00240 0.00096
Se1 0.00035 0.00026 -0.06406
Se2 -0.00002 0.00011 0.00138
Se3 0.00001 -0.00060 0.00037
Yb1 0.00010 0.00080 -0.00059
Yb2 0.00002 0.00116 0.03947
Yb3 0.00001 -0.00098 -0.00198
Yb4 -0.00030 0.00095 0.00383
Pb1 0.00008 -0.00026 -0.00200
Pb2 -0.00001 -0.00081 -0.00162
Pb3 0.00003 -0.00029 0.01609

Se1 moved by 0.00004 0.00069 -0.01498; energy -112022.964595
N1 0.00128 0.00181 -0.00073
N2 0.00183 -0.00084 0.00058
N3 -0.00022 -0.00119 -0.01337
N4 0.00003 0.00244 -0.00235
N5 -0.00327 -0.00376 -0.00005
N6 0.00073 -0.00038 -0.00015
N7 -0.00061 0.00081 0.00063
N8 0.00344 0.00322 -0.00088
N9 0.00045 0.00451 0.00806
N10 0.00002 -0.00098 -0.00169
N11 -0.00221 0.00093 -0.00003
N12 -0.00160 -0.00172 0.00019
Se1 -0.00007 -0.00117 0.06243
Se2 -0.00002 0.00005 -0.00014
Se3 0.00002 -0.00078 -0.00025
Yb1 0.00010 0.00091 0.00176
Yb2 0.00027 -0.00161 -0.04011
Yb3 0.00000 -0.00093 0.00040
Yb4 -0.00028 -0.00024 0.00023
Pb1 0.00007 -0.00015 0.00051
Pb2 -0.00003 -0.00081 0.00209
Pb3 0.00008 -0.00013 -0.01716

Se2 moved by 0.01500 0.00001 0.00004; energy -112022.964783
N1 0.00227 0.00196 -0.00006
N2 0.00193 -0.00063 0.00029
N3 -0.00025 -0.00025 -0.00012
N4 0.01215 0.00250 -0.00028
N5 -0.00327 -0.00376 -0.00006
N6 0.00074 -0.00042 -0.00020
N7 -0.00063 0.00084 0.00058
N8 0.00344 0.00322 -0.00088
N9 0.00044 0.00108 -0.00046
N10 0.01070 -0.00092 -0.00028
N11 -0.00185 0.00085 0.00032
N12 -0.00264 -0.00207 0.00059
Se1 0.00013 -0.00040 0.00007
Se2 -0.03770 -0.00008 0.00115
Se3 0.00044 -0.00069 0.00006
Yb1 0.00114 0.00083 -0.00008
Yb2 0.00015 -0.00029 -0.00104
Yb3 -0.00140 -0.00096 -0.00084
Yb4 -0.00020 0.00034 0.00201
Pb1 0.01467 -0.00016 -0.00057
Pb2 -0.00031 -0.00080 0.00023
Pb3 0.00006 -0.00020 -0.00048

Se2 moved by -0.01500 -0.00001 -0.00004; energy -112022.964784
N1 0.00227 0.00196 -0.00006
N2 0.00141 -0.00065 0.00092
N3 -0.00026 -0.00025 -0.00012
N4 -0.01201 0.00245 -0.00033
N5 -0.00327 -0.00376 -0.00006
N6 0.00075 -0.00042 -0.00020
N7 -0.00063 0.00084 0.00058
N8 0.00345 0.00321 -0.00088
N9 0.00053 0.00108 -0.00045
N10 -0.01067 -0.00090 -0.00034
N11 -0.00223 0.00061 -0.00028
N12 -0.00264 -0.00207 0.00059
Se1 0.00014 -0.00040 0.00007
Se2 0.03762 0.00023 0.00135
Se3 -0.00042 -0.00069 0.00007
Yb1 -0.00098 0.00083 -0.00008
Yb2 0.00014 -0.00029 -0.00104
Yb3 0.00142 -0.00096 -0.00085
Yb4 -0.00038 0.00035 0.00200
Pb1 -0.01452 -0.00017 -0.00067
Pb2 0.00026 -0.00081 0.00023
Pb3 0.00005 -0.00020 -0.00049

Se2 moved by -0.00001 0.01499 -0.00055; energy -112022.964908
N1 0.00227 0.00196 -0.00006
N2 0.00167 -0.00035 0.00057
N3 -0.00026 -0.00015 -0.00012
N4 -0.00001 0.00271 -0.00025
N5 -0.00327 -0.00376 -0.00005
N6 0.00074 -0.00042 -0.00020
N7 -0.00063 0.00084 0.00058
N8 0.00345 0.00322 -0.00089
N9 0.00048 0.00109 -0.00045
N10 0.00004 0.02026 -0.00192
N11 -0.00199 0.00098 -0.00008
N12 -0.00264 -0.00207 0.00059
Se1 0.00014 -0.00041 0.00007
Se2 -0.00013 -0.02101 0.00168
Se3 0.00001 0.00001 -0.00004
Yb1 0.00014 0.00356 0.00105
Yb2 0.00015 -0.00031 -0.00103
Yb3 -0.00001 -0.00445 -0.00076
Yb4 -0.00029 0.00039 0.00202
Pb1 0.00011 -0.00055 -0.00053
Pb2 -0.00002 -0.00136 0.00026
Pb3 0.00006 -0.00020 -0.00049

Se2 moved by 0.00001 -0.01499 0.00055; energy -112022.964907
N1 0.00227 0.00196 -0.00006
N2 0.00166 -0.00092 0.00063
N3 -0.00026 -0.00035 -0.00012
N4 0.00004 0.00224 -0.00026
N5 -0.00327 -0.00376 -0.00006
N6 0.00074 -0.00042 -0.00020
N7 -0.00063 0.00084 0.00058
N8 0.00344 0.00322 -0.00088
N9 0.00048 0.00107 -0.00044
N10 0.00001 -0.02214 0.00062
N11 -0.00209 0.00048 0.00012
N12 -0.00264 -0.00207 0.00059
Se1 0.00014 -0.00039 0.00007
Se2 0.00009 0.02102 0.00003
Se3 0.00001 -0.00139 0.00011
Yb1 0.00007 -0.00185 0.00017
Yb2 0.00015 -0.00028 -0.00103
Yb3 0.00001 0.00256 -0.00065
Yb4 -0.00029 0.00029 0.00198
Pb1 0.00004 0.00034 -0.00089
Pb2 -0.00002 -0.00026 0.00014
Pb3 0.00006 -0.00020 -0.00050

Se2 moved by -0.00004 -0.00069 0.01498; energy -112022.964580
N1 0.00246 0.00219 -0.00005
N2 0.00069 -0.00042 0.00099
N3 -0.00026 -0.00022 0.00155
N4 -0.00002 0.00345 0.01383
N5 -0.00328 -0.00379 -0.00010
N6 0.00075 -0.00042 -0.00020
N7 -0.00063 0.00085 0.00058
N8 0.00346 0.00324 -0.00093
N9 0.00048 0.00113 0.00102
N10 0.00004 -0.00329 -0.01059
N11 -0.00106 0.00041 0.00033
N12 -0.00283 -0.00229 0.00065
Se1 0.00014 -0.00036 0.00083
Se2 0.00018 -0.00058 -0.06522
Se3 0.00002 -0.00072 0.00015
Yb1 -0.00003 0.00205 0.04317
Yb2 0.00015 -0.00034 -0.00218
Yb3 0.00001 -0.00066 0.00082
Yb4 -0.00029 0.00032 0.00094
Pb1 0.00002 0.00053 0.01827
Pb2 -0.00001 -0.00081 -0.00209
Pb3 0.00006 -0.00026 -0.00180

Se2 moved by 0.00004 0.00069 -0.01498; energy -112022.964552
N1 0.00208 0.00173 -0.00007
N2 0.00261 -0.00085 0.00025
N3 -0.00025 -0.00028 -0.00177
N4 0.00006 0.00147 -0.01488
N5 -0.00326 -0.00373 -0.00001
N6 0.00074 -0.00042 -0.00019
N7 -0.00063 0.00084 0.00059
N8 0.00343 0.00319 -0.00084
N9 0.00049 0.00103 -0.00194
N10 -0.00001 0.00155 0.01012
N11 -0.00298 0.00103 -0.00026
N12 -0.00245 -0.00184 0.00053
Se1 0.00014 -0.00043 -0.00069
Se2 -0.00022 0.00077 0.06834
Se3 0.00002 -0.00066 0.00000
Yb1 0.00023 -0.00043 -0.04354
Yb2 0.00014 -0.00024 0.00009
Yb3 0.00001 -0.00127 -0.00244
Yb4 -0.00030 0.00037 0.00307
Pb1 0.00013 -0.00090 -0.01973
Pb2 -0.00003 -0.00081 0.00252
Pb3 0.00005 -0.00015 0.00082

Se3 moved by 0.01500 0.00001 0.00004; energy -112022.964762
N1 0.00227 0.00196 -0.00006
N2 0.00166 -0.00064 0.00060
N3 0.00176 -0.00025 -0.00011
N4 0.00939 0.00248 -0.00026
N5 -0.00327 -0.00376 -0.00006
N6 0.00074 -0.00042 -0.00020
N7 -0.00063 0.00084 0.00058
N8 0.00344 0.00322 -0.00088
N9 -0.00401 0.00107 -0.00048
N10 0.01057 -0.00091 -0.00020
N11 -0.00204 0.00073 0.00002
N12 -0.00264 -0.00207 0.00059
Se1 0.00007 -0.00040 0.00007
Se2 0.00041 0.00008 0.00062
Se3 -0.04045 -0.00076 -0.00078
Yb1 -0.00143 0.00085 0.00062
Yb2 0.00059 -0.00029 -0.00104
Yb3 0.00472 -0.00092 -0.00010
Yb4 0.00618 0.00035 0.00214
Pb1 -0.00030 -0.00020 -0.00076
Pb2 0.01288 -0.00080 0.00016
Pb3 0.00010 -0.00020 -0.00050

Se3 moved by -0.01500 -0.00001 -0.00004; energy -112022.964762
N1 0.00227 0.00196 -0.00006
N2 0.00167 -0.00063 0.00061
N3 -0.00227 -0.00025 -0.00012
N4 -0.00936 0.00247 -0.00032
N5 -0.00327 -0.00376 -0.00006
N6 0.00074 -0.00042 -0.00020
N7 -0.00063 0.00084 0.00058
N8 0.00344 0.00322 -0.00088
N9 0.00497 0.00108 -0.00045
N10 -0.01051 -0.00092 -0.00026
N11 -0.00203 0.00073 0.00001
N12 -0.00264 -0.00207 0.00059
Se1 0.00020 -0.00040 0.00007
Se2 -0.00044 0.00008 0.00061
Se3 0.04048 -0.00068 -0.00054
Yb1 0.00163 0.00085 0.00063
Yb2 -0.00029 -0.00029 -0.00104
Yb3 -0.00472 -0.00093 -0.00012
Yb4 -0.00676 0.00033 0.00210
Pb1 0.00045 -0.00020 -0.00075
Pb2 -0.01291 -0.00083 0.00008
Pb3 0.00001 -0.00020 -0.00050

Se3 moved by -0.00001 0.01499 -0.00055; energy -112022.964774
N1 0.00227 0.00196 -0.00006
N2 0.00166 -0.00063 0.00060
N3 -0.00025 0.00456 -0.00027
N4 0.00001 0.01596 -0.00057
N5 -0.00327 -0.00376 -0.00006
N6 0.00074 -0.00042 -0.00020
N7 -0.00063 0.00084 0.00058
N8 0.00344 0.00322 -0.00088
N9 0.00048 0.00180 -0.00042
N10 0.00003 -0.00017 -0.00023
N11 -0.00203 0.00073 0.00002
N12 -0.00264 -0.00207 0.00059
Se1 0.00013 -0.00066 0.00013
Se2 -0.00002 0.00079 0.00062
Se3 0.00004 -0.03819 0.00120
Yb1 0.00010 -0.00052 0.00081
Yb2 0.00015 -0.00008 -0.00115
Yb3 0.00000 -0.00264 -0.00095
Yb4 -0.00029 -0.00285 0.00207
Pb1 0.00007 -0.00071 -0.00075
Pb2 -0.00004 0.02301 -0.00062
Pb3 0.00006 -0.00018 -0.00050

Se3 moved by 0.00001 -0.01499 0.00055; energy -112022.964795
N1 0.00227 0.00196 -0.00006
N2 0.00166 -0.00064 0.00060
N3 -0.00026 -0.00506 -0.00008
N4 0.00002 -0.01100 0.00035
N5 -0.00327 -0.00376 -0.00006
N6 0.00074 -0.00042 -0.00020
N7 -0.00063 0.00084 0.00058
N8 0.00344 0.00322 -0.00088
N9 0.00048 0.00036 -0.00046
N10 0.00003 -0.00166 -0.00025
N11 -0.00204 0.00072 0.00001
N12 -0.00264 -0.00206 0.00059
Se1 0.00014 -0.00014 -0.00002
Se2 -0.00001 -0.00062 0.00062
Se3 -0.00001 0.03681 -0.00114
Yb1 0.00011 0.00222 0.00036
Yb2 0.00015 -0.00050 -0.00092
Yb3 0.00000 0.00074 -0.00062
Yb4 -0.00029 0.00352 0.00193
Pb1 0.00007 0.00030 -0.00072
Pb2 0.00000 -0.02463 0.00081
Pb3 0.00005 -0.00022 -0.00049

Se3 moved by -0.00004 -0.00069 0.01498; energy -112022.964166
N1 0.00247 0.00222 -0.00005
N2 0.00144 -0.00036 0.00060
N3 -0.00025 -0.00021 -0.00079
N4 0.00005 0.00123 -0.00881
N5 -0.00328 -0.00377 -0.00006
N6 0.00075 -0.00043 -0.00020
N7 -0.00064 0.00085 0.00058
N8 0.00345 0.00323 -0.00088
N9 0.00047 0.00106 0.00226
N10 -0.00002 -0.00087 0.01345
N11 -0.00181 0.00045 0.00006
N12 -0.00285 -0.00232 0.00066
Se1 0.00014 -0.00051 0.00037
Se2 -0.00002 -0.00002 0.00069
Se3 0.00034 -0.00214 -0.12009
Yb1 0.00010 0.00103 0.00097
Yb2 0.00015 -0.00035 -0.00098
Yb3 -0.00011 0.00087 0.03890
Yb4 -0.00043 0.00239 0.05213
Pb1 0.00008 -0.00022 -0.00307
Pb2 -0.00009 -0.00195 0.02694
Pb3 0.00006 -0.00017 -0.00272

Se3 moved by 0.00004 0.00069 -0.01498; energy -112022.964157
N1 0.00206 0.00170 -0.00006
N2 0.00188 -0.00091 0.00060
N3 -0.00026 -0.00026 0.00055
N4 -0.00001 0.00361 0.00820
N5 -0.00326 -0.00375 -0.00005
N6 0.00074 -0.00041 -0.00019
N7 -0.00062 0.00083 0.00059
N8 0.00344 0.00321 -0.00088
N9 0.00049 0.00111 -0.00323
N10 0.00005 -0.00094 -0.01350
N11 -0.00225 0.00100 -0.00002
N12 -0.00243 -0.00181 0.00052
Se1 0.00013 -0.00028 -0.00022
Se2 -0.00002 0.00018 0.00054
Se3 -0.00031 0.00084 0.12145
Yb1 0.00010 0.00068 0.00023
Yb2 0.00015 -0.00023 -0.00113
Yb3 0.00012 -0.00268 -0.03896
Yb4 -0.00015 -0.00187 -0.05127
Pb1 0.00007 -0.00018 0.00159
Pb2 0.00005 0.00037 -0.02652
Pb3 0.00005 -0.00024 0.00176

Yb1 moved by 0.01500 0.00001 0.00004; energy -112022.964060
N1 0.00227 0.00196 -0.00006
N2 0.00167 -0.00062 0.00072
N3 -0.00023 -0.00025 -0.00009
N4 0.04860 0.00241 -0.00255
N5 -0.00327 -0.00376 -0.00006
N6 0.00075 -0.00042 -0.00020
N7 -0.00063 0.00085 0.00058
N8 0.00344 0.00321 -0.00088
N9 0.00060 0.00108 -0.00045
N10 0.02484 -0.00080 -0.00030
N11 -0.00202 0.00072 -0.00011
N12 -0.00264 -0.00207 0.00059
Se1 0.00014 -0.00040 0.00007
Se2 0.00105 0.00013 0.00103
Se3 -0.00152 -0.00069 0.00004
Yb1 -0.13428 0.00079 0.00274
Yb2 0.00005 -0.00029 -0.00107
Yb3 0.06308 -0.00094 -0.00075
Yb4 -0.00043 0.00035 0.00200
Pb1 -0.00351 -0.00026 -0.00097
Pb2 0.00200 -0.00081 0.00016
Pb3 0.00005 -0.00020 -0.00050

Yb1 moved by -0.01500 -0.00001 -0.00004; energy -112022.964057
N1 0.00227 0.00196 -0.00006
N2 0.00166 -0.00065 0.00048
N3 -0.00029 -0.00025 -0.00009
N4 -0.04849 0.00235 -0.00282
N5 -0.00327 -0.00376 -0.00006
N6 0.00074 -0.00042 -0.00020
N7 -0.00063 0.00084 0.00058
N8 0.00344 0.00322 -0.00088
N9 0.00037 0.00108 -0.00045
N10 -0.02484 -0.00100 -0.00042
N11 -0.00204 0.00073 0.00014
N12 -0.00264 -0.00207 0.00059
Se1 0.00014 -0.00040 0.00007
Se2 -0.00110 0.00005 0.00104
Se3 0.00155 -0.00068 0.00005
Yb1 0.13443 0.00115 0.00346
Yb2 0.00024 -0.00029 -0.00106
Yb3 -0.06305 -0.00104 -0.00111
Yb4 -0.00015 0.00035 0.00200
Pb1 0.00366 -0.00015 -0.00096
Pb2 -0.00204 -0.00081 0.00015
Pb3 0.00006 -0.00020 -0.00049

Yb1 moved by -0.00001 0.01499 -0.00055; energy -112022.963728
N1 0.00226 0.00196 -0.00006
N2 0.00168 -0.00058 0.00062
N3 -0.00025 -0.00062 -0.00018
N4 0.00002 0.03197 -0.00097
N5 -0.00327 -0.00376 -0.00006
N6 0.00075 -0.00042 -0.00019
N7 -0.00063 0.00085 0.00058
N8 0.00344 0.00321 -0.00088
N9 0.00048 0.00103 -0.00050
N10 0.00002 0.02610 -0.00045
N11 -0.00202 0.00079 0.00001
N12 -0.00263 -0.00206 0.00059
Se1 0.00014 -0.00039 0.00004
Se2 -0.00002 0.00274 0.00027
Se3 0.00002 -0.00205 0.00026
Yb1 0.00016 -0.17925 0.00607
Yb2 0.00015 -0.00031 -0.00101
Yb3 -0.00007 0.10127 -0.00531
Yb4 -0.00029 0.00038 0.00204
Pb1 0.00004 0.01972 -0.00115
Pb2 -0.00002 -0.00040 0.00072
Pb3 0.00005 -0.00019 -0.00045

Yb1 moved by 0.00001 -0.01499 0.00055; energy -112022.963704
N1 0.00227 0.00197 -0.00006
N2 0.00164 -0.00070 0.00059
N3 -0.00026 0.00011 -0.00009
N4 0.00002 -0.02699 0.00008
N5 -0.00327 -0.00376 -0.00006
N6 0.00075 -0.00042 -0.00020
N7 -0.00063 0.00084 0.00058
N8 0.00344 0.00322 -0.00088
N9 0.00048 0.00114 -0.00045
N10 0.00001 -0.02761 0.00026
N11 -0.00205 0.00067 0.00003
N12 -0.00264 -0.00207 0.00059
Se1 0.00014 -0.00040 0.00008
Se2 -0.00002 -0.00257 0.00073
Se3 0.00001 0.00068 0.00006
Yb1 0.00003 0.18068 -0.00418
Yb2 0.00015 -0.00027 -0.00106
Yb3 0.00009 -0.10333 0.00198
Yb4 -0.00029 0.00032 0.00198
Pb1 0.00010 -0.02009 0.00045
Pb2 -0.00002 -0.00121 0.00004
Pb3 0.00006 -0.00021 -0.00050

Yb1 moved by -0.00004 -0.00069 0.01498; energy -112022.963661
N1 0.00199 0.00162 -0.00008
N2 0.00188 -0.00076 0.00083
N3 -0.00025 -0.00030 -0.00184
N4 -0.00020 0.00310 0.08029
N5 -0.00328 -0.00377 -0.00005
N6 0.00073 -0.00040 -0.00019
N7 -0.00061 0.00083 0.00058
N8 0.00345 0.00322 -0.00088
N9 0.00049 0.00102 -0.00265
N10 -0.00016 -0.00028 0.06376
N11 -0.00226 0.00088 0.00027
N12 -0.00235 -0.00173 0.00050
Se1 0.00013 -0.00044 -0.00110
Se2 -0.00015 0.00206 0.04479
Se3 0.00001 -0.00043 0.00045
Yb1 0.00061 0.00734 -0.18786
Yb2 0.00014 -0.00023 0.00010
Yb3 0.00010 -0.01013 -0.02477
Yb4 -0.00030 0.00044 0.00466
Pb1 0.00004 -0.00140 0.01130
Pb2 -0.00005 -0.00051 0.01039
Pb3 0.00005 -0.00012 0.00146

Yb1 moved by 0.00004 0.00069 -0.01498; energy -112022.963651
N1 0.00255 0.00231 -0.00004
N2 0.00143 -0.00049 0.00036
N3 -0.00026 -0.00020 0.00158
N4 0.00025 0.00167 -0.08287
N5 -0.00326 -0.00375 -0.00006
N6 0.00076 -0.00044 -0.00020
N7 -0.00064 0.00086 0.00058
N8 0.00344 0.00321 -0.00089
N9 0.00048 0.00115 0.00172
N10 0.00019 -0.00152 -0.06376
N11 -0.00179 0.00056 -0.00024
N12 -0.00293 -0.00241 0.00069
Se1 0.00014 -0.00035 0.00124
Se2 0.00011 -0.00177 -0.04199
Se3 0.00002 -0.00097 -0.00027
Yb1 -0.00041 -0.00575 0.18786
Yb2 0.00015 -0.00036 -0.00217
Yb3 -0.00009 0.00853 0.02400
Yb4 -0.00029 0.00026 -0.00063
Pb1 0.00010 0.00086 -0.01248
Pb2 0.00001 -0.00112 -0.01000
Pb3 0.00006 -0.00028 -0.00244

Yb2 moved by 0.01500 0.00001 0.00004; energy -112022.964073
N1 0.00227 0.00192 -0.00020
N2 0.00166 -0.00064 0.00060
N3 0.05342 -0.00009 0.00252
N4 0.00038 0.00246 -0.00039
N5 -0.00327 -0.00376 -0.00006
N6 0.00075 -0.00042 -0.00020
N7 -0.00063 0.00084 0.00058
N8 0.00344 0.00322 -0.00088
N9 0.02471 0.00100 -0.00017
N10 0.00010 -0.00091 -0.00019
N11 -0.00203 0.00073 0.00002
N12 -0.00260 -0.00204 0.00077
Se1 -0.00067 -0.00047 -0.00030
Se2 -0.00002 0.00008 0.00062
Se3 0.00043 -0.00069 0.00005
Yb1 0.00000 0.00086 0.00060
Yb2 -0.13261 -0.00048 -0.00410
Yb3 -0.00010 -0.00096 -0.00077
Yb4 0.06083 0.00046 0.00233
Pb1 0.00007 -0.00020 -0.00074
Pb2 -0.00203 -0.00081 0.00018
Pb3 -0.00409 -0.00013 -0.00031

Yb2 moved by -0.01500 -0.00001 -0.00004; energy -112022.964072
N1 0.00226 0.00200 0.00010
N2 0.00166 -0.00064 0.00060
N3 -0.05397 -0.00026 0.00208
N4 -0.00036 0.00246 -0.00039
N5 -0.00327 -0.00376 -0.00006
N6 0.00074 -0.00042 -0.00020
N7 -0.00063 0.00084 0.00058
N8 0.00344 0.00322 -0.00088
N9 -0.02368 0.00120 -0.00035
N10 -0.00016 -0.00091 -0.00019
N11 -0.00204 0.00073 0.00002
N12 -0.00267 -0.00209 0.00042
Se1 0.00137 -0.00036 -0.00029
Se2 -0.00003 0.00008 0.00062
Se3 -0.00030 -0.00068 0.00003
Yb1 0.00018 0.00086 0.00061
Yb2 0.13244 -0.00048 -0.00315
Yb3 0.00017 -0.00095 -0.00076
Yb4 -0.06148 0.00040 0.00197
Pb1 0.00009 -0.00020 -0.00074
Pb2 0.00205 -0.00080 0.00020
Pb3 0.00417 -0.00024 -0.00025

Yb2 moved by -0.00001 0.01499 -0.00055; energy -112022.963636
N1 0.00225 0.00205 -0.00007
N2 0.00166 -0.00063 0.00060
N3 -0.00033 0.03464 -0.00037
N4 0.00002 0.00254 -0.00040
N5 -0.00327 -0.00376 -0.00006
N6 0.00075 -0.00042 -0.00019
N7 -0.00063 0.00085 0.00058
N8 0.00344 0.00321 -0.00088
N9 0.00043 0.03492 0.00020
N10 0.00001 -0.00090 -0.00019
N11 -0.00203 0.00073 0.00002
N12 -0.00266 -0.00201 0.00059
Se1 0.00014 0.00278 0.00028
Se2 -0.00002 0.00007 0.00062
Se3 0.00002 -0.00046 -0.00002
Yb1 0.00010 0.00083 0.00060
Yb2 0.00039 -0.19063 0.00169
Yb3 0.00001 -0.00095 -0.00075
Yb4 -0.00037 0.09582 -0.00072
Pb1 0.00007 -0.00019 -0.00075
Pb2 -0.00002 -0.00116 0.00030
Pb3 0.00006 0.02268 -0.00111

Yb2 moved by 0.00001 -0.01499 0.00055; energy -112022.963647
N1 0.00229 0.00188 -0.00005
N2 0.00166 -0.00063 0.00060
N3 -0.00018 -0.03511 0.00006
N4 0.00002 0.00241 -0.00030
N5 -0.00327 -0.00376 -0.00006
N6 0.00074 -0.00042 -0.00020
N7 -0.00063 0.00084 0.00058
N8 0.00345 0.00322 -0.00088
N9 0.00054 -0.03219 -0.00075
N10 0.00002 -0.00092 -0.00014
N11 -0.00203 0.00072 0.00002
N12 -0.00262 -0.00214 0.00059
Se1 0.00014 -0.00355 0.00006
Se2 -0.00002 0.00009 0.00064
Se3 0.00002 -0.00092 0.00007
Yb1 0.00010 0.00088 0.00055
Yb2 -0.00009 0.18938 -0.00485
Yb3 0.00001 -0.00097 -0.00083
Yb4 -0.00022 -0.09504 0.00638
Pb1 0.00007 -0.00021 -0.00077
Pb2 -0.00002 -0.00046 -0.00002
Pb3 0.00006 -0.02311 -0.00071

Yb2 moved by -0.00004 -0.00069 0.01498; energy -112022.963577
N1 0.00214 0.00187 0.00012
N2 0.00190 -0.00091 0.00058
N3 -0.00041 0.00144 0.08229
N4 0.00002 0.00244 -0.00172
N5 -0.00326 -0.00375 -0.00005
N6 0.00075 -0.00042 -0.00019
N7 -0.00063 0.00084 0.00059
N8 0.00344 0.00321 -0.00088
N9 0.00031 -0.00021 0.06250
N10 0.00002 -0.00098 -0.00191
N11 -0.00227 0.00100 -0.00004
N12 -0.00249 -0.00196 0.00088
Se1 -0.00001 0.00115 0.03910
Se2 -0.00001 0.00004 -0.00052
Se3 0.00001 -0.00080 0.00015
Yb1 0.00010 0.00093 0.00172
Yb2 0.00061 0.00473 -0.19721
Yb3 0.00000 -0.00101 -0.00017
Yb4 -0.00023 -0.00776 -0.00896
Pb1 0.00007 -0.00014 0.00099
Pb2 -0.00005 -0.00039 0.01184
Pb3 0.00001 0.00067 0.01087

Yb2 moved by 0.00004 0.00069 -0.01498; energy -112022.963602
N1 0.00238 0.00204 -0.00023
N2 0.00142 -0.00036 0.00062
N3 -0.00010 -0.00175 -0.08100
N4 0.00002 0.00250 0.00099
N5 -0.00328 -0.00377 -0.00006
N6 0.00074 -0.00042 -0.00020
N7 -0.00063 0.00084 0.00058
N8 0.00345 0.00323 -0.00088
N9 0.00065 0.00222 -0.06379
N10 0.00001 -0.00083 0.00158
N11 -0.00179 0.00045 0.00008
N12 -0.00277 -0.00216 0.00031
Se1 0.00029 -0.00218 -0.04049
Se2 -0.00002 0.00012 0.00175
Se3 0.00002 -0.00058 0.00002
Yb1 0.00010 0.00078 -0.00055
Yb2 -0.00033 -0.00497 0.19632
Yb3 0.00001 -0.00090 -0.00148
Yb4 -0.00035 0.00815 0.01230
Pb1 0.00008 -0.00027 -0.00248
Pb2 0.00001 -0.00121 -0.01126
Pb3 0.00010 -0.00093 -0.01215

Yb3 moved by 0.01500 0.00001 0.00004; energy -112022.963969
N1 0.00227 0.00196 -0.00006
N2 0.00168 -0.00063 0.00062
N3 0.00015 -0.00025 -0.00012
N4 0.02667 0.00252 -0.00007
N5 -0.00327 -0.00376 -0.00006
N6 0.00074 -0.00042 -0.00020
N7 -0.00063 0.00084 0.00058
N8 0.00344 0.00322 -0.00088
N9 0.00145 0.00108 -0.00046
N10 0.05340 -0.00078 0.00242
N11 -0.00203 0.00073 0.00000
N12 -0.00264 -0.00207 0.00059
Se1 0.00019 -0.00040 0.00006
Se2 -0.00143 0.00007 0.00064
Se3 0.00488 -0.00071 -0.00040
Yb1 0.06305 0.00090 0.00089
Yb2 -0.00002 -0.00029 -0.00103
Yb3 -0.14628 -0.00116 -0.00385
Yb4 -0.00231 0.00034 0.00202
Pb1 0.00317 -0.00020 -0.00065
Pb2 -0.00249 -0.00080 0.00041
Pb3 0.00002 -0.00020 -0.00048

Yb3 moved by -0.01500 -0.00001 -0.00004; energy -112022.963968
N1 0.00227 0.00196 -0.00006
N2 0.00166 -0.00064 0.00058
N3 -0.00066 -0.00026 -0.00013
N4 -0.02657 0.00248 -0.00022
N5 -0.00327 -0.00376 -0.00006
N6 0.00074 -0.00042 -0.00020
N7 -0.00063 0.00084 0.00058
N8 0.00344 0.00322 -0.00088
N9 -0.00041 0.00108 -0.00047
N10 -0.05350 -0.00086 0.00213
N11 -0.00205 0.00073 0.00004
N12 -0.00264 -0.00207 0.00059
Se1 0.00014 -0.00040 0.00006
Se2 0.00139 0.00010 0.00065
Se3 -0.00482 -0.00072 -0.00043
Yb1 -0.06288 0.00080 0.00054
Yb2 0.00024 -0.00029 -0.00103
Yb3 0.14637 -0.00096 -0.00304
Yb4 0.00166 0.00034 0.00203
Pb1 -0.00301 -0.00020 -0.00066
Pb2 0.00246 -0.00078 0.00042
Pb3 0.00007 -0.00020 -0.00048

Yb3 moved by -0.00001 0.01499 -0.00055; energy -112022.963856
N1 0.00227 0.00197 -0.00006
N2 0.00166 -0.00062 0.00060
N3 -0.00025 -0.00064 0.00002
N4 0.00001 0.02053 -0.00157
N5 -0.00327 -0.00376 -0.00006
N6 0.00075 -0.00042 -0.00020
N7 -0.00063 0.00084 0.00058
N8 0.00344 0.00322 -0.00088
N9 0.00048 0.00119 -0.00042
N10 -0.00002 0.02731 -0.00145
N11 -0.00203 0.00071 0.00002
N12 -0.00264 -0.00207 0.00060
Se1 0.00014 -0.00040 0.00009
Se2 -0.00002 -0.00341 0.00059
Se3 0.00002 -0.00238 0.00044
Yb1 0.00002 0.10315 -0.00224
Yb2 0.00014 -0.00029 -0.00114
Yb3 0.00015 -0.16041 0.00542
Yb4 -0.00029 0.00058 0.00199
Pb1 0.00007 0.00073 -0.00133
Pb2 -0.00003 0.01435 -0.00051
Pb3 0.00005 -0.00019 -0.00052

Yb3 moved by 0.00001 -0.01499 0.00055; energy -112022.963886
N1 0.00227 0.00196 -0.00006
N2 0.00167 -0.00064 0.00061
N3 -0.00026 0.00013 -0.00016
N4 0.00003 -0.01512 0.00061
N5 -0.00327 -0.00376 -0.00006
N6 0.00074 -0.00042 -0.00020
N7 -0.00063 0.00084 0.00058
N8 0.00344 0.00322 -0.00088
N9 0.00048 0.00097 -0.00049
N10 0.00006 -0.02906 0.00126
N11 -0.00204 0.00073 0.00001
N12 -0.00263 -0.00207 0.00059
Se1 0.00014 -0.00039 0.00006
Se2 -0.00002 0.00357 0.00043
Se3 0.00001 0.00103 -0.00006
Yb1 0.00017 -0.10144 0.00521
Yb2 0.00015 -0.00030 -0.00099
Yb3 -0.00013 0.15797 -0.00787
Yb4 -0.00029 0.00012 0.00207
Pb1 0.00008 -0.00115 -0.00051
Pb2 -0.00001 -0.01599 0.00031
Pb3 0.00006 -0.00022 -0.00047

Yb3 moved by -0.00004 -0.00069 0.01498; energy -112022.963678
N1 0.00196 0.00158 -0.00008
N2 0.00180 -0.00086 0.00055
N3 -0.00026 -0.00045 -0.00062
N4 -0.00015 0.00278 0.06113
N5 -0.00327 -0.00376 -0.00006
N6 0.00073 -0.00040 -0.00019
N7 -0.00061 0.00083 0.00059
N8 0.00344 0.00321 -0.00088
N9 0.00049 0.00098 -0.00338
N10 -0.00022 -0.00022 0.08539
N11 -0.00218 0.00094 -0.00006
N12 -0.00232 -0.00169 0.00049
Se1 0.00013 -0.00042 -0.00112
Se2 -0.00002 0.00029 0.00224
Se3 -0.00010 0.00058 0.03819
Yb1 0.00020 -0.00855 -0.02422
Yb2 0.00015 -0.00023 -0.00035
Yb3 0.00049 0.00643 -0.18400
Yb4 -0.00031 0.00044 0.00722
Pb1 0.00004 0.00023 0.01092
Pb2 -0.00004 -0.00158 0.00651
Pb3 0.00005 -0.00014 0.00171

Yb3 moved by 0.00004 0.00069 -0.01498; energy -112022.963696
N1 0.00258 0.00234 -0.00003
N2 0.00151 -0.00040 0.00065
N3 -0.00025 -0.00007 0.00037
N4 0.00019 0.00208 -0.06213
N5 -0.00328 -0.00376 -0.00006
N6 0.00076 -0.00044 -0.00020
N7 -0.00064 0.00086 0.00058
N8 0.00345 0.00322 -0.00088
N9 0.00048 0.00119 0.00241
N10 0.00024 -0.00148 -0.08393
N11 -0.00188 0.00050 0.00010
N12 -0.00295 -0.00244 0.00070
Se1 0.00014 -0.00037 0.00126
Se2 -0.00002 -0.00012 -0.00099
Se3 0.00013 -0.00207 -0.03962
Yb1 0.00000 0.01001 0.02453
Yb2 0.00015 -0.00035 -0.00169
Yb3 -0.00047 -0.00811 0.18338
Yb4 -0.00028 0.00026 -0.00316
Pb1 0.00011 -0.00063 -0.01229
Pb2 0.00000 0.00005 -0.00635
Pb3 0.00006 -0.00027 -0.00267

Yb4 moved by 0.01500 0.00001 0.00004; energy -112022.963627
N1 0.00228 0.00196 -0.00007
N2 0.00167 -0.00064 0.00060
N3 0.03006 -0.00026 -0.00030
N4 0.00078 0.00248 -0.00039
N5 -0.00327 -0.00375 -0.00006
N6 0.00075 -0.00042 -0.00020
N7 -0.00063 0.00085 0.00058
N8 0.00344 0.00321 -0.00088
N9 0.08704 0.00100 -0.00304
N10 0.00092 -0.00091 -0.00012
N11 -0.00204 0.00073 0.00002
N12 -0.00263 -0.00207 0.00060
Se1 -0.00140 -0.00039 0.00006
Se2 0.00007 0.00008 0.00063
Se3 0.00647 -0.00066 0.00013
Yb1 -0.00007 0.00086 0.00056
Yb2 0.06126 -0.00029 -0.00112
Yb3 -0.00195 -0.00096 -0.00082
Yb4 -0.19147 0.00040 0.00480
Pb1 0.00008 -0.00020 -0.00077
Pb2 0.00507 -0.00081 0.00034
Pb3 0.00358 -0.00020 -0.00059

Yb4 moved by -0.01500 -0.00001 -0.00004; energy -112022.963637
N1 0.00226 0.00197 -0.00005
N2 0.00167 -0.00064 0.00060
N3 -0.03057 -0.00034 -0.00048
N4 -0.00068 0.00247 -0.00040
N5 -0.00327 -0.00375 -0.00006
N6 0.00075 -0.00042 -0.00020
N7 -0.00063 0.00085 0.00058
N8 0.00344 0.00321 -0.00088
N9 -0.08597 0.00086 -0.00348
N10 -0.00102 -0.00091 -0.00013
N11 -0.00204 0.00073 0.00001
N12 -0.00265 -0.00207 0.00058
Se1 0.00174 -0.00041 0.00007
Se2 -0.00012 0.00008 0.00063
Se3 -0.00641 -0.00067 0.00009
Yb1 0.00024 0.00086 0.00057
Yb2 -0.06105 -0.00039 -0.00147
Yb3 0.00203 -0.00096 -0.00080
Yb4 0.19079 0.00074 0.00583
Pb1 0.00009 -0.00021 -0.00076
Pb2 -0.00510 -0.00082 0.00032
Pb3 -0.00349 -0.00021 -0.00059

Yb4 moved by -0.00001 0.01499 -0.00055; energy -112022.964050
N1 0.00227 0.00196 -0.00005
N2 0.00166 -0.00063 0.00060
N3 -0.00027 0.00956 0.00061
N4 0.00002 0.00276 -0.00033
N5 -0.00327 -0.00376 -0.00006
N6 0.00074 -0.00042 -0.00020
N7 -0.00063 0.00084 0.00058
N8 0.00344 0.00322 -0.00088
N9 0.00047 0.03087 -0.00124
N10 0.00001 -0.00087 -0.00014
N11 -0.00203 0.00073 0.00002
N12 -0.00263 -0.00207 0.00059
Se1 0.00014 -0.00295 0.00056
Se2 -0.00002 0.00013 0.00063
Se3 0.00002 -0.00394 0.00005
Yb1 0.00010 0.00089 0.00058
Yb2 0.00008 0.09510 -0.00506
Yb3 0.00001 -0.00073 -0.00090
Yb4 -0.00021 -0.13553 0.00567
Pb1 0.00007 -0.00029 -0.00077
Pb2 -0.00002 0.00511 0.00001
Pb3 0.00006 0.00003 -0.00028

Yb4 moved by 0.00001 -0.01499 0.00055; energy -112022.964039
N1 0.00227 0.00197 -0.00006
N2 0.00167 -0.00065 0.00060
N3 -0.00024 -0.01062 -0.00099
N4 0.00002 0.00218 -0.00060
N5 -0.00327 -0.00376 -0.00006
N6 0.00074 -0.00042 -0.00020
N7 -0.00063 0.00084 0.00058
N8 0.00345 0.00322 -0.00088
N9 0.00050 -0.02871 0.00024
N10 0.00002 -0.00094 -0.00018
N11 -0.00204 0.00073 0.00001
N12 -0.00265 -0.00207 0.00060
Se1 0.00014 0.00221 -0.00026
Se2 -0.00002 0.00003 0.00060
Se3 0.00001 0.00254 -0.00013
Yb1 0.00010 0.00083 0.00059
Yb2 0.00022 -0.09579 0.00131
Yb3 0.00001 -0.00119 -0.00072
Yb4 -0.00038 0.13689 -0.00016
Pb1 0.00007 -0.00012 -0.00072
Pb2 -0.00002 -0.00672 0.00075
Pb3 0.00005 -0.00046 -0.00035

Yb4 moved by -0.00004 -0.00069 0.01498; energy -112022.963599
N1 0.00208 0.00174 -0.00006
N2 0.00194 -0.00096 0.00058
N3 -0.00040 0.00019 0.05620
N4 0.00002 0.00233 0.00207
N5 -0.00326 -0.00375 -0.00005
N6 0.00074 -0.00041 -0.00020
N7 -0.00062 0.00083 0.00058
N8 0.00344 0.00321 -0.00088
N9 0.00022 0.00398 0.08795
N10 0.00003 -0.00103 -0.00373
N11 -0.00231 0.00104 -0.00005
N12 -0.00244 -0.00185 0.00054
Se1 0.00013 0.00102 0.00191
Se2 -0.00001 0.00005 -0.00044
Se3 -0.00013 0.00152 0.05337
Yb1 0.00009 0.00099 0.00323
Yb2 0.00019 -0.00845 -0.01124
Yb3 -0.00001 -0.00081 0.00440
Yb4 0.00025 0.00213 -0.19811
Pb1 0.00007 -0.00012 0.00151
Pb2 0.00001 -0.00157 -0.00911
Pb3 0.00002 -0.00009 0.01150

Yb4 moved by 0.00004 0.00069 -0.01498; energy -112022.963553
N1 0.00245 0.00218 -0.00006
N2 0.00138 -0.00031 0.00062
N3 -0.00011 -0.00061 -0.05613
N4 0.00003 0.00261 -0.00280
N5 -0.00328 -0.00377 -0.00006
N6 0.00075 -0.00043 -0.00020
N7 -0.00064 0.00085 0.00058
N8 0.00345 0.00322 -0.00088
N9 0.00075 -0.00202 -0.09053
N10 0.00000 -0.00079 0.00346
N11 -0.00175 0.00040 0.00008
N12 -0.00283 -0.00229 0.00065
Se1 0.00015 -0.00186 -0.00170
Se2 -0.00002 0.00010 0.00170
Se3 0.00016 -0.00274 -0.05003
Yb1 0.00011 0.00074 -0.00208
Yb2 0.00009 0.00820 0.00998
Yb3 0.00002 -0.00111 -0.00598
Yb4 -0.00082 -0.00170 0.19944
Pb1 0.00008 -0.00029 -0.00303
Pb2 -0.00005 -0.00007 0.00947
Pb3 0.00009 -0.00033 -0.01254

Pb1 moved by 0.01500 0.00001 0.00004; energy -112022.964898
N1 0.00227 0.00196 -0.00006
N2 0.00228 -0.00070 0.00055
N3 -0.00025 -0.00025 -0.00013
N4 -0.00029 0.00247 -0.00034
N5 -0.00327 -0.00376 -0.00006
N6 0.00074 -0.00042 -0.00020
N7 -0.00063 0.00084 0.00058
N8 0.00344 0.00322 -0.00088
N9 0.00050 0.00108 -0.00045
N10 0.00787 -0.00085 -0.00011
N11 -0.00145 0.00071 0.00010
N12 -0.00264 -0.00207 0.00059
Se1 0.00014 -0.00040 0.00007
Se2 0.01458 0.00009 0.00055
Se3 -0.00036 -0.00069 0.00005
Yb1 -0.00349 0.00083 0.00062
Yb2 0.00014 -0.00029 -0.00103
Yb3 0.00300 -0.00096 -0.00083
Yb4 -0.00031 0.00034 0.00200
Pb1 -0.02240 -0.00015 -0.00079
Pb2 0.00007 -0.00081 0.00023
Pb3 0.00005 -0.00020 -0.00049

Pb1 moved by -0.01500 -0.00001 -0.00004; energy -112022.964896
N1 0.00227 0.00196 -0.00006
N2 0.00104 -0.00055 0.00068
N3 -0.00027 -0.00025 -0.00013
N4 0.00032 0.00248 -0.00033
N5 -0.00327 -0.00376 -0.00006
N6 0.00074 -0.00042 -0.00020
N7 -0.00063 0.00084 0.00058
N8 0.00345 0.00322 -0.00088
N9 0.00046 0.00108 -0.00045
N10 -0.00782 -0.00096 -0.00019
N11 -0.00262 0.00073 -0.00004
N12 -0.00264 -0.00207 0.00059
Se1 0.00014 -0.00040 0.00007
Se2 -0.01461 -0.00001 0.00048
Se3 0.00039 -0.00069 0.00005
Yb1 0.00369 0.00087 0.00063
Yb2 0.00016 -0.00030 -0.00102
Yb3 -0.00300 -0.00095 -0.00084
Yb4 -0.00027 0.00034 0.00201
Pb1 0.02254 -0.00018 -0.00063
Pb2 -0.00011 -0.00081 0.00022
Pb3 0.00006 -0.00020 -0.00049

Pb1 moved by -0.00001 0.01499 -0.00055; energy -112022.964842
N1 0.00227 0.00196 -0.00006
N2 0.00160 -0.00084 0.00035
N3 -0.00026 -0.00037 -0.00014
N4 0.00005 0.00238 -0.00035
N5 -0.00327 -0.00375 -0.00007
N6 0.00074 -0.00042 -0.00020
N7 -0.00063 0.00084 0.00058
N8 0.00344 0.00322 -0.00087
N9 0.00048 0.00107 -0.00045
N10 0.00004 0.00920 -0.00013
N11 -0.00199 0.00051 0.00033
N12 -0.00264 -0.00207 0.00059
Se1 0.00014 -0.00040 0.00006
Se2 -0.00003 -0.00046 0.00065
Se3 0.00002 -0.00120 0.00007
Yb1 0.00004 0.02075 -0.00071
Yb2 0.00015 -0.00028 -0.00102
Yb3 -0.00001 0.00001 -0.00069
Yb4 -0.00029 0.00026 0.00201
Pb1 0.00013 -0.02960 0.00031
Pb2 -0.00002 -0.00063 0.00020
Pb3 0.00006 -0.00020 -0.00048

Pb1 moved by 0.00001 -0.01499 0.00055; energy -112022.964846
N1 0.00227 0.00197 -0.00006
N2 0.00175 -0.00045 0.00084
N3 -0.00026 -0.00012 -0.00012
N4 -0.00002 0.00257 -0.00018
N5 -0.00328 -0.00376 -0.00004
N6 0.00074 -0.00042 -0.00020
N7 -0.00063 0.00084 0.00058
N8 0.00344 0.00321 -0.00089
N9 0.00048 0.00109 -0.00044
N10 0.00002 -0.01105 -0.00047
N11 -0.00211 0.00096 -0.00030
N12 -0.00264 -0.00207 0.00059
Se1 0.00014 -0.00040 0.00008
Se2 -0.00001 0.00042 0.00064
Se3 0.00001 -0.00019 0.00000
Yb1 0.00017 -0.01909 0.00057
Yb2 0.00015 -0.00031 -0.00103
Yb3 0.00001 -0.00191 -0.00078
Yb4 -0.00029 0.00043 0.00201
Pb1 0.00002 0.02946 -0.00053
Pb2 -0.00002 -0.00099 0.00022
Pb3 0.00006 -0.00020 -0.00050

Pb1 moved by -0.00004 -0.00069 0.01498; energy -112022.964262
N1 0.00195 0.00157 -0.00008
N2 -0.00172 0.00221 0.00239
N3 -0.00025 -0.00032 -0.00245
N4 0.00001 0.00290 0.00113
N5 -0.00329 -0.00381 -0.00011
N6 0.00072 -0.00039 -0.00020
N7 -0.00060 0.00082 0.00058
N8 0.00346 0.00326 -0.00095
N9 0.00049 0.00100 -0.00298
N10 -0.00014 0.00093 0.05692
N11 0.00134 -0.00190 0.00204
N12 -0.00231 -0.00168 0.00049
Se1 0.00013 -0.00045 -0.00119
Se2 -0.00006 0.00101 0.01957
Se3 0.00002 -0.00077 -0.00226
Yb1 0.00008 -0.00039 0.01241
Yb2 0.00015 -0.00021 0.00070
Yb3 -0.00003 -0.00100 0.01072
Yb4 -0.00030 0.00040 0.00425
Pb1 0.00035 -0.00236 -0.10570
Pb2 -0.00003 -0.00073 0.00296
Pb3 0.00005 -0.00012 0.00172

Pb1 moved by 0.00004 0.00069 -0.01498; energy -112022.964256
N1 0.00259 0.00235 -0.00003
N2 0.00493 -0.00336 -0.00112
N3 -0.00026 -0.00017 0.00221
N4 0.00003 0.00203 -0.00190
N5 -0.00326 -0.00371 0.00000
N6 0.00077 -0.00045 -0.00019
N7 -0.00065 0.00087 0.00059
N8 0.00343 0.00318 -0.00082
N9 0.00047 0.00116 0.00209
N10 0.00021 -0.00296 -0.06255
N11 -0.00530 0.00325 -0.00192
N12 -0.00296 -0.00245 0.00070
Se1 0.00014 -0.00035 0.00132
Se2 0.00002 -0.00078 -0.01841
Se3 0.00001 -0.00061 0.00239
Yb1 0.00013 0.00222 -0.01135
Yb2 0.00015 -0.00037 -0.00276
Yb3 0.00003 -0.00091 -0.01252
Yb4 -0.00028 0.00028 -0.00026
Pb1 -0.00022 0.00196 0.10975
Pb2 -0.00001 -0.00089 -0.00253
Pb3 0.00006 -0.00029 -0.00271

Pb2 moved by 0.01500 0.00001 0.00004; energy -112022.964912
N1 0.00227 0.00197 -0.00005
N2 0.00166 -0.00063 0.00060
N3 -0.00203 -0.00025 -0.00011
N4 0.00735 0.00248 -0.00026
N5 -0.00327 -0.00376 -0.00006
N6 0.00074 -0.00042 -0.00020
N7 -0.00063 0.00084 0.00058
N8 0.00344 0.00322 -0.00088
N9 -0.00004 0.00108 -0.00045
N10 -0.00006 -0.00091 -0.00023
N11 -0.00203 0.00073 0.00001
N12 -0.00264 -0.00207 0.00059
Se1 0.00026 -0.00040 0.00007
Se2 -0.00031 0.00008 0.00063
Se3 0.01291 -0.00068 0.00019
Yb1 0.00212 0.00086 0.00064
Yb2 -0.00184 -0.00030 -0.00102
Yb3 -0.00247 -0.00095 -0.00075
Yb4 0.00482 0.00034 0.00196
Pb1 0.00016 -0.00020 -0.00075
Pb2 -0.02046 -0.00083 -0.00005
Pb3 0.00004 -0.00020 -0.00050

Pb2 moved by -0.01500 -0.00001 -0.00004; energy -112022.964912
N1 0.00227 0.00196 -0.00006
N2 0.00166 -0.00064 0.00060
N3 0.00152 -0.00025 -0.00009
N4 -0.00732 0.00247 -0.00031
N5 -0.00327 -0.00376 -0.00006
N6 0.00074 -0.00042 -0.00020
N7 -0.00063 0.00084 0.00058
N8 0.00344 0.00322 -0.00088
N9 0.00100 0.00108 -0.00045
N10 0.00012 -0.00091 -0.00023
N11 -0.00204 0.00073 0.00002
N12 -0.00264 -0.00207 0.00060
Se1 0.00001 -0.00040 0.00007
Se2 0.00028 0.00008 0.00063
Se3 -0.01288 -0.00069 0.00012
Yb1 -0.00192 0.00085 0.00064
Yb2 0.00214 -0.00029 -0.00101
Yb3 0.00247 -0.00095 -0.00074
Yb4 -0.00540 0.00033 0.00193
Pb1 -0.00002 -0.00020 -0.00075
Pb2 0.02042 -0.00080 0.00007
Pb3 0.00007 -0.00020 -0.00050

Pb2 moved by -0.00001 0.01499 -0.00055; energy -112022.964620
N1 0.00227 0.00197 -0.00006
N2 0.00166 -0.00064 0.00061
N3 -0.00026 0.00434 -0.00037
N4 0.00001 0.01121 -0.00076
N5 -0.00327 -0.00376 -0.00006
N6 0.00074 -0.00042 -0.00020
N7 -0.00063 0.00084 0.00058
N8 0.00344 0.00322 -0.00088
N9 0.00048 0.00122 -0.00040
N10 0.00003 -0.00094 -0.00030
N11 -0.00203 0.00072 0.00001
N12 -0.00264 -0.00207 0.00060
Se1 0.00014 -0.00052 0.00011
Se2 -0.00001 -0.00047 0.00069
Se3 0.00000 0.02314 -0.00076
Yb1 0.00010 0.00124 0.00051
Yb2 0.00015 -0.00066 -0.00098
Yb3 -0.00002 0.01425 -0.00069
Yb4 -0.00029 0.00627 0.00159
Pb1 0.00007 -0.00002 -0.00074
Pb2 0.00002 -0.05859 0.00201
Pb3 0.00006 -0.00033 -0.00052

Pb2 moved by 0.00001 -0.01499 0.00055; energy -112022.964644
N1 0.00226 0.00196 -0.00006
N2 0.00167 -0.00064 0.00059
N3 -0.00025 -0.00483 -0.00002
N4 0.00002 -0.00627 0.00015
N5 -0.00327 -0.00376 -0.00006
N6 0.00074 -0.00042 -0.00020
N7 -0.00063 0.00084 0.00058
N8 0.00344 0.00322 -0.00088
N9 0.00048 0.00095 -0.00040
N10 0.00002 -0.00089 -0.00020
N11 -0.00204 0.00074 0.00002
N12 -0.00263 -0.00206 0.00059
Se1 0.00014 -0.00028 -0.00001
Se2 -0.00002 0.00064 0.00056
Se3 0.00002 -0.02451 0.00134
Yb1 0.00010 0.00046 0.00060
Yb2 0.00015 0.00007 -0.00093
Yb3 0.00002 -0.01611 0.00001
Yb4 -0.00028 -0.00562 0.00187
Pb1 0.00007 -0.00038 -0.00072
Pb2 -0.00006 0.05695 -0.00238
Pb3 0.00006 -0.00007 -0.00047

Pb2 moved by -0.00004 -0.00069 0.01498; energy -112022.964506
N1 0.00191 0.00153 -0.00009
N2 0.00203 -0.00104 0.00058
N3 -0.00027 -0.00066 0.00183
N4 -0.00006 0.00233 0.02811
N5 -0.00326 -0.00375 -0.00005
N6 0.00073 -0.00040 -0.00019
N7 -0.00061 0.00083 0.00059
N8 0.00344 0.00321 -0.00088
N9 0.00048 0.00105 -0.00224
N10 0.00003 -0.00115 0.00076
N11 -0.00240 0.00112 -0.00005
N12 -0.00227 -0.00164 0.00047
Se1 0.00013 -0.00055 -0.00179
Se2 -0.00001 0.00009 -0.00168
Se3 -0.00005 -0.00156 0.02676
Yb1 0.00007 0.00157 0.01091
Yb2 0.00012 0.00032 0.01042
Yb3 -0.00002 -0.00185 0.00565
Yb4 -0.00026 -0.00065 -0.00724
Pb1 0.00007 -0.00012 0.00201
Pb2 0.00018 0.00136 -0.07537
Pb3 0.00005 -0.00004 0.00148

Pb2 moved by 0.00004 0.00069 -0.01498; energy -112022.964511
N1 0.00262 0.00239 -0.00003
N2 0.00129 -0.00023 0.00062
N3 -0.00025 0.00018 -0.00253
N4 0.00008 0.00267 -0.02584
N5 -0.00328 -0.00377 -0.00006
N6 0.00076 -0.00044 -0.00020
N7 -0.00064 0.00086 0.00058
N8 0.00345 0.00323 -0.00089
N9 0.00048 0.00111 0.00129
N10 0.00003 -0.00068 -0.00107
N11 -0.00166 0.00032 0.00009
N12 -0.00300 -0.00249 0.00072
Se1 0.00014 -0.00025 0.00192
Se2 -0.00003 0.00008 0.00289
Se3 0.00008 0.00011 -0.02670
Yb1 0.00013 0.00015 -0.00956
Yb2 0.00018 -0.00092 -0.01271
Yb3 0.00002 -0.00014 -0.00716
Yb4 -0.00032 0.00137 0.01136
Pb1 0.00008 -0.00029 -0.00349
Pb2 -0.00022 -0.00293 0.07320
Pb3 0.00006 -0.00037 -0.00245

Pb3 moved by 0.01500 0.00001 0.00004; energy -112022.964898
N1 0.00279 0.00206 0.00003
N2 0.00166 -0.00064 0.00060
N3 -0.00099 -0.00025 -0.00018
N4 0.00003 0.00247 -0.00037
N5 -0.00327 -0.00376 -0.00006
N6 0.00074 -0.00042 -0.00020
N7 -0.00063 0.00085 0.00058
N8 0.00344 0.00322 -0.00088
N9 0.00829 0.00107 -0.00045
N10 0.00005 -0.00091 -0.00018
N11 -0.00203 0.00073 0.00002
N12 -0.00213 -0.00207 0.00052
Se1 0.01523 -0.00014 0.00019
Se2 -0.00001 0.00008 0.00062
Se3 0.00006 -0.00069 0.00006
Yb1 0.00010 0.00085 0.00059
Yb2 -0.00400 -0.00028 -0.00108
Yb3 -0.00002 -0.00095 -0.00078
Yb4 0.00306 0.00035 0.00206
Pb1 0.00007 -0.00020 -0.00075
Pb2 -0.00003 -0.00081 0.00022
Pb3 -0.02240 -0.00056 -0.00057

Pb3 moved by -0.01500 -0.00001 -0.00004; energy -112022.964896
N1 0.00174 0.00185 -0.00016
N2 0.00166 -0.00064 0.00060
N3 0.00048 -0.00025 -0.00016
N4 0.00000 0.00247 -0.00037
N5 -0.00327 -0.00376 -0.00006
N6 0.00075 -0.00042 -0.00019
N7 -0.00063 0.00084 0.00058
N8 0.00344 0.00322 -0.00088
N9 -0.00733 0.00113 -0.00041
N10 0.00001 -0.00091 -0.00017
N11 -0.00203 0.00073 0.00002
N12 -0.00314 -0.00205 0.00064
Se1 -0.01496 -0.00010 0.00007
Se2 -0.00002 0.00008 0.00062
Se3 -0.00003 -0.00069 0.00007
Yb1 0.00011 0.00085 0.00059
Yb2 0.00430 -0.00030 -0.00105
Yb3 0.00002 -0.00095 -0.00079
Yb4 -0.00364 0.00033 0.00204
Pb1 0.00007 -0.00020 -0.00075
Pb2 -0.00001 -0.00081 0.00022
Pb3 0.02251 -0.00043 -0.00046

Pb3 moved by -0.00001 0.01499 -0.00055; energy -112022.964818
N1 0.00256 0.00183 -0.00020
N2 0.00166 -0.00064 0.00060
N3 -0.00029 -0.00032 -0.00121
N4 0.00002 0.00243 -0.00047
N5 -0.00327 -0.00376 -0.00006
N6 0.00073 -0.00041 -0.00021
N7 -0.00062 0.00084 0.00059
N8 0.00344 0.00322 -0.00088
N9 0.00045 0.01258 0.00190
N10 0.00003 -0.00091 -0.00017
N11 -0.00204 0.00073 0.00001
N12 -0.00289 -0.00238 0.00097
Se1 0.00013 -0.00149 -0.00073
Se2 -0.00002 0.00008 0.00061
Se3 0.00001 -0.00067 0.00019
Yb1 0.00010 0.00086 0.00059
Yb2 0.00019 0.02270 0.00109
Yb3 0.00000 -0.00094 -0.00080
Yb4 -0.00028 0.00058 0.00164
Pb1 0.00007 -0.00020 -0.00074
Pb2 -0.00002 -0.00093 0.00032
Pb3 0.00004 -0.03322 -0.00306

Pb3 moved by 0.00001 -0.01499 0.00055; energy -112022.964833
N1 0.00200 0.00211 0.00010
N2 0.00166 -0.00064 0.00060
N3 -0.00022 -0.00017 0.00073
N4 0.00002 0.00252 -0.00030
N5 -0.00327 -0.00376 -0.00006
N6 0.00075 -0.00043 -0.00018
N7 -0.00064 0.00084 0.00058
N8 0.00344 0.00322 -0.00088
N9 0.00051 -0.01035 -0.00249
N10 0.00003 -0.00091 -0.00019
N11 -0.00203 0.00073 0.00002
N12 -0.00242 -0.00176 0.00021
Se1 0.00014 0.00238 0.00081
Se2 -0.00002 0.00008 0.00063
Se3 0.00001 -0.00072 -0.00005
Yb1 0.00010 0.00085 0.00058
Yb2 0.00011 -0.02320 -0.00177
Yb3 0.00000 -0.00096 -0.00076
Yb4 -0.00030 0.00007 0.00229
Pb1 0.00007 -0.00020 -0.00075
Pb2 -0.00002 -0.00069 0.00014
Pb3 0.00007 0.03098 0.00074

Pb3 moved by -0.00004 -0.00069 0.01498; energy -112022.964370
N1 0.00540 0.00456 0.00153
N2 0.00197 -0.00099 0.00056
N3 -0.00024 0.00025 0.00243
N4 0.00002 0.00239 -0.00296
N5 -0.00325 -0.00374 -0.00006
N6 0.00075 -0.00046 -0.00025
N7 -0.00064 0.00088 0.00052
N8 0.00343 0.00320 -0.00089
N9 0.00035 0.00365 0.04704
N10 0.00004 -0.00103 -0.00302
N11 -0.00234 0.00108 -0.00007
N12 -0.00578 -0.00439 0.00238
Se1 0.00008 0.00043 0.01679
Se2 -0.00001 0.00004 -0.00069
Se3 0.00002 -0.00078 -0.00219
Yb1 0.00010 0.00095 0.00254
Yb2 0.00009 -0.00120 0.01046
Yb3 -0.00001 -0.00090 0.00141
Yb4 -0.00033 0.00082 0.01418
Pb1 0.00007 -0.00011 0.00148
Pb2 -0.00003 -0.00075 0.00218
Pb3 0.00032 -0.00390 -0.09338

Pb3 moved by 0.00004 0.00069 -0.01498; energy -112022.964407
N1 -0.00097 -0.00074 -0.00171
N2 0.00136 -0.00028 0.00064
N3 -0.00027 -0.00074 -0.00269
N4 0.00001 0.00256 0.00219
N5 -0.00329 -0.00378 -0.00005
N6 0.00073 -0.00038 -0.00014
N7 -0.00062 0.00081 0.00065
N8 0.00346 0.00324 -0.00088
N9 0.00060 -0.00133 -0.04359
N10 0.00002 -0.00079 0.00264
N11 -0.00173 0.00037 0.00010
N12 0.00060 0.00034 -0.00127
Se1 0.00019 -0.00133 -0.01654
Se2 -0.00002 0.00013 0.00193
Se3 0.00001 -0.00060 0.00229
Yb1 0.00011 0.00075 -0.00136
Yb2 0.00021 0.00051 -0.01243
Yb3 0.00001 -0.00100 -0.00296
Yb4 -0.00025 -0.00013 -0.00990
Pb1 0.00008 -0.00029 -0.00296
Pb2 -0.00001 -0.00086 -0.00174
Pb3 -0.00020 0.00354 0.08776
```

The force constants are Φ(iα, jβ) = −ΔF(jβ)/Δu(iα), with the forces at rest taken off. In the first cell the force on N1 changes by -1.04764 eV/Å along its shift, so its spring that way is 1.04764/0.015 = 69.843 eV/Å² from this one sense. The two senses are averaged, and symmetry supplies the other atoms.

An exact Φ is symmetric, and each row sums to zero over the atoms, since moving the whole crystal costs nothing. The raw one is asymmetric by 0.0057 eV/Å² in root mean square and 0.089 at most, and its sums miss zero by up to 0.00076. Both faults were taken out. That repair, weighted by the masses and applied to a mode's eigenvector, measures the mode's noise, which is taken as no less than the root-mean-square asymmetry divided by the mode's mean mass, weighted by the squared displacements. For the lowest mode its size is 0.000382 eV/Å²/amu, which is worth 521.47 × √0.000382 = 10.2 cm⁻¹. A mode whose frequency is under its own noise can't be told from zero.

Each site's own block of Φ gives the springs that hold it when all other atoms stand still, and the frequencies at which it would rattle alone:

| Site | Atoms | Principal springs (eV/Å²) | Lone frequencies (cm⁻¹) |
| --- | --- | --- | --- |
| N1 | 1 | 0.24 0.34 148.09 | 68 82 1696 |
| N2 | 1 | 0.25 0.35 148.06 | 69 83 1695 |
| N3 | 1 | 5.84 7.78 9.17 | 337 389 422 |
| N4 | 1 | 6.50 7.80 10.74 | 355 389 457 |
| N5 | 1 | 0.19 0.29 149.92 | 61 75 1706 |
| N6 | 1 | 0.20 0.29 149.88 | 62 75 1706 |
| N7 | 1 | 0.20 0.29 149.88 | 62 76 1706 |
| N8 | 1 | 0.19 0.29 149.92 | 61 75 1706 |
| N9 | 1 | 8.19 9.63 11.13 | 399 432 465 |
| N10 | 1 | 7.54 8.15 12.52 | 383 398 493 |
| N11 | 1 | 0.26 0.35 148.04 | 71 82 1695 |
| N12 | 1 | 0.27 0.37 148.00 | 72 84 1695 |
| Se1 | 1 | 0.93 2.28 4.22 | 57 89 121 |
| Se2 | 1 | 1.40 2.51 4.47 | 69 93 124 |
| Se3 | 1 | 2.50 2.70 8.08 | 93 96 167 |
| Yb1 | 1 | 8.96 11.99 12.57 | 119 137 141 |
| Yb2 | 1 | 8.84 12.57 13.26 | 118 141 144 |
| Yb3 | 1 | 9.75 10.62 12.26 | 124 129 139 |
| Yb4 | 1 | 9.08 12.74 13.30 | 119 141 145 |
| Pb1 | 1 | 1.50 1.97 7.21 | 44 51 97 |
| Pb2 | 1 | 1.36 3.85 4.96 | 42 71 81 |
| Pb3 | 1 | 1.50 2.12 6.09 | 44 53 89 |

### The modes

Dividing Φ by the square roots of the two masses gives the dynamical matrix, whose eigenvalues are the squared frequencies. Three are the crystal's rigid translations, which leaves 63 optical modes. The matrix was first split by the point group's representations, so that each mode has a label however close two frequencies lie. By symmetry the optical modes are 63A, allowed in both Raman and infrared spectra.

For the highest mode the eigenvalue is 21.4047 eV/Å²/amu, and 521.47 × √21.4047 = 2412.6 cm⁻¹. These are transverse frequencies, without the field of a long polar wave. The number of atoms that take part is the inverse of the sum of the squares of their shares of the kinetic energy.

| Mode | cm⁻¹ | THz | Symmetry | Allowed in | Atoms taking part | Kinetic energy and motion |
| --- | --- | --- | --- | --- | --- | --- |
| 1 | 9.2 | 0.27 | A | Raman and infrared | 9.0 | N 93%; shifts N₂ groups |
| 2 | 11.2 | 0.33 | A | Raman and infrared | 9.0 | Yb 43%, Pb 37% |
| 3 | 19.8 | 0.59 | A | Raman and infrared | 8.5 | N 92%; shifts N₂ groups |
| 4 | 21.1 | 0.63 | A | Raman and infrared | 8.8 | Yb 40%, Pb 37% |
| 5 | 23.4 | 0.70 | A | Raman and infrared | 7.7 | N 92%; shifts N₂ groups |
| 6 | 30.5 | 0.91 | A | Raman and infrared | 8.6 | N 91%; shifts N₂ groups |
| 7 | 32.2 | 0.97 | A | Raman and infrared | 6.7 | N 93%; shifts N₂ groups |
| 8 | 36.3 | 1.09 | A | Raman and infrared | 2.9 | Pb 84% |
| 9 | 40.1 | 1.20 | A | Raman and infrared | 8.4 | Pb 41%, Yb 34% |
| 10 | 41.7 | 1.25 | A | Raman and infrared | 9.5 | N 84%; shifts N₂ groups |
| 11 | 43.5 | 1.31 | A | Raman and infrared | 4.5 | Pb 44%, Yb 28%, N 27% |
| 12 | 45.2 | 1.36 | A | Raman and infrared | 8.8 | N 83%; shifts N₂ groups |
| 13 | 49.2 | 1.48 | A | Raman and infrared | 4.5 | Pb 51%, Yb 43% |
| 14 | 50.1 | 1.50 | A | Raman and infrared | 3.0 | Pb 83%, Se 16% |
| 15 | 51.7 | 1.55 | A | Raman and infrared | 1.8 | Se 71%, Pb 23% |
| 16 | 57.2 | 1.71 | A | Raman and infrared | 4.5 | N 99%; turns N₂ groups |
| 17 | 60.9 | 1.83 | A | Raman and infrared | 2.7 | Se 62%, Pb 20%, N 16% |
| 18 | 61.5 | 1.84 | A | Raman and infrared | 10.3 | N 81%; shifts N₂ groups |
| 19 | 63.5 | 1.90 | A | Raman and infrared | 6.2 | N 98%; shifts N₂ groups |
| 20 | 65.0 | 1.95 | A | Raman and infrared | 7.3 | N 98%; shifts N₂ groups |
| 21 | 70.3 | 2.11 | A | Raman and infrared | 4.1 | Yb 48%, Pb 34%, Se 16% |
| 22 | 72.6 | 2.18 | A | Raman and infrared | 7.7 | N 99%; turns N₂ groups |
| 23 | 75.4 | 2.26 | A | Raman and infrared | 8.1 | N 73%, Pb 24%; turns N₂ groups |
| 24 | 76.7 | 2.30 | A | Raman and infrared | 4.9 | Yb 55%, Se 25%, Pb 20% |
| 25 | 77.5 | 2.32 | A | Raman and infrared | 4.6 | Pb 55%, N 40% |
| 26 | 83.3 | 2.50 | A | Raman and infrared | 7.2 | N 88%; shifts N₂ groups |
| 27 | 88.2 | 2.64 | A | Raman and infrared | 8.2 | N 95%; turns N₂ groups |
| 28 | 92.0 | 2.76 | A | Raman and infrared | 1.7 | Se 78% |
| 29 | 93.4 | 2.80 | A | Raman and infrared | 6.0 | N 99%; turns N₂ groups |
| 30 | 95.1 | 2.85 | A | Raman and infrared | 2.6 | Se 61%, N 28% |
| 31 | 96.2 | 2.88 | A | Raman and infrared | 8.3 | N 77%; turns N₂ groups |
| 32 | 96.6 | 2.89 | A | Raman and infrared | 5.8 | N 86%; turns N₂ groups |
| 33 | 97.4 | 2.92 | A | Raman and infrared | 6.9 | N 80%, Se 15%; turns N₂ groups |
| 34 | 97.5 | 2.92 | A | Raman and infrared | 8.0 | N 84% |
| 35 | 98.6 | 2.95 | A | Raman and infrared | 1.3 | Se 90% |
| 36 | 99.2 | 2.97 | A | Raman and infrared | 10.3 | Se 35%, Yb 34%, N 20% |
| 37 | 100.9 | 3.03 | A | Raman and infrared | 4.1 | Pb 49%, Yb 18%, N 17% |
| 38 | 102.0 | 3.06 | A | Raman and infrared | 1.9 | Se 66%, Pb 32% |
| 39 | 107.3 | 3.22 | A | Raman and infrared | 5.4 | Pb 39%, Yb 34%, Se 23% |
| 40 | 123.6 | 3.70 | A | Raman and infrared | 3.5 | Yb 69%, Pb 15% |
| 41 | 144.3 | 4.33 | A | Raman and infrared | 2.1 | Yb 99% |
| 42 | 146.9 | 4.40 | A | Raman and infrared | 4.4 | Yb 51%, Se 48% |
| 43 | 147.6 | 4.43 | A | Raman and infrared | 2.1 | Yb 99% |
| 44 | 148.9 | 4.46 | A | Raman and infrared | 4.2 | Yb 55%, Se 44% |
| 45 | 163.5 | 4.90 | A | Raman and infrared | 2.1 | Yb 98% |
| 46 | 169.0 | 5.07 | A | Raman and infrared | 2.0 | Yb 99% |
| 47 | 183.1 | 5.49 | A | Raman and infrared | 1.8 | Se 74%, Yb 24% |
| 48 | 305.2 | 9.15 | A | Raman and infrared | 1.8 | N 94%; stretches Yb–N |
| 49 | 325.2 | 9.75 | A | Raman and infrared | 2.0 | N 96%; stretches Yb–N |
| 50 | 374.8 | 11.24 | A | Raman and infrared | 3.6 | N 95%; stretches Yb–N |
| 51 | 381.0 | 11.42 | A | Raman and infrared | 3.1 | N 95%; stretches Yb–N |
| 52 | 404.5 | 12.13 | A | Raman and infrared | 1.7 | N 98%; stretches Yb–N |
| 53 | 415.0 | 12.44 | A | Raman and infrared | 1.8 | N 100%; stretches Yb–N |
| 54 | 418.7 | 12.55 | A | Raman and infrared | 1.9 | N 100%; stretches Yb–N |
| 55 | 429.9 | 12.89 | A | Raman and infrared | 1.6 | N 100%; stretches Yb–N |
| 56 | 439.3 | 13.17 | A | Raman and infrared | 1.8 | N 98%; stretches Pb–N |
| 57 | 454.0 | 13.61 | A | Raman and infrared | 1.5 | N 98%; stretches Yb–N |
| 58 | 493.8 | 14.80 | A | Raman and infrared | 2.0 | N 95%; stretches Pb–N and Yb–N |
| 59 | 525.2 | 15.74 | A | Raman and infrared | 2.1 | N 95%; stretches Pb–N and Yb–N |
| 60 | 2397.1 | 71.86 | A | Raman and infrared | 2.8 | N 100%; stretches N–N |
| 61 | 2397.2 | 71.87 | A | Raman and infrared | 2.8 | N 100%; stretches N–N |
| 62 | 2411.4 | 72.29 | A | Raman and infrared | 3.8 | N 100%; stretches N–N |
| 63 | 2412.6 | 72.33 | A | Raman and infrared | 3.8 | N 100%; stretches N–N |

The mode at 9 cm⁻¹ (A) can't be told from zero, as the noise in the force constants is worth up to 11 cm⁻¹ there.

The eigenvectors of the lowest and highest modes follow, weighted by mass and of unit length, with one partner of any degenerate set:

| Atom | 9 cm⁻¹ (A) | 11 cm⁻¹ (A) | 20 cm⁻¹ (A) | 2411 cm⁻¹ (A) | 2413 cm⁻¹ (A) |
| --- | --- | --- | --- | --- | --- |
| N1 | -0.041 0.294 0.036 | 0.088 0.016 -0.003 | 0.255 0.157 -0.004 | -0.016 -0.017 0.000 | 0.011 0.012 0.000 |
| N2 | 0.015 0.342 0.018 | -0.058 0.018 -0.006 | 0.214 -0.143 -0.005 | -0.012 0.013 -0.001 | -0.014 0.016 -0.001 |
| N3 | -0.008 -0.021 0.000 | 0.107 -0.002 0.000 | -0.033 0.009 0.000 | 0.000 0.000 0.000 | 0.000 0.000 0.000 |
| N4 | 0.007 -0.024 0.000 | -0.081 -0.002 0.000 | -0.020 -0.009 0.000 | 0.000 0.000 0.000 | 0.000 0.000 0.000 |
| N5 | -0.009 0.371 -0.003 | -0.011 0.038 -0.024 | 0.370 -0.058 -0.057 | 0.246 0.352 -0.010 | 0.321 0.460 -0.013 |
| N6 | -0.009 0.352 -0.009 | 0.047 0.038 -0.024 | 0.387 0.094 0.038 | 0.324 -0.457 0.021 | -0.248 0.350 -0.016 |
| N7 | -0.005 0.355 0.003 | 0.047 0.040 0.022 | 0.388 0.091 -0.042 | -0.324 0.457 -0.020 | 0.249 -0.350 0.016 |
| N8 | -0.010 0.372 -0.009 | -0.012 0.040 0.022 | 0.369 -0.054 0.063 | -0.246 -0.352 0.010 | -0.321 -0.460 0.013 |
| N9 | -0.008 -0.020 -0.001 | 0.108 -0.002 0.000 | -0.033 0.011 -0.001 | 0.000 0.000 0.000 | 0.000 0.000 0.000 |
| N10 | 0.007 -0.023 0.000 | -0.080 -0.002 0.000 | -0.018 -0.011 0.000 | 0.000 0.000 0.000 | 0.000 0.000 0.000 |
| N11 | 0.009 0.335 -0.033 | -0.058 0.018 0.005 | 0.215 -0.141 0.016 | 0.012 -0.013 0.000 | 0.014 -0.016 0.000 |
| N12 | -0.025 0.280 -0.040 | 0.089 0.015 0.003 | 0.257 0.155 -0.007 | 0.016 0.017 0.000 | -0.011 -0.012 0.000 |
| Se1 | -0.020 -0.005 -0.001 | 0.268 -0.001 0.001 | -0.057 0.049 -0.003 | 0.000 0.000 0.000 | 0.000 0.000 0.000 |
| Se2 | 0.018 -0.033 -0.001 | -0.198 -0.004 -0.001 | -0.021 -0.036 0.002 | 0.000 0.000 0.000 | 0.000 0.000 0.000 |
| Se3 | 0.012 -0.057 0.001 | -0.136 -0.005 0.000 | -0.061 -0.015 0.000 | 0.000 0.000 0.000 | 0.000 0.000 0.000 |
| Yb1 | 0.026 -0.088 0.001 | -0.290 -0.007 -0.001 | -0.073 -0.038 0.001 | 0.000 0.000 0.000 | 0.000 0.000 0.000 |
| Yb2 | -0.027 -0.075 0.000 | 0.372 -0.006 0.001 | -0.123 0.037 -0.002 | 0.000 0.000 0.000 | 0.000 0.000 0.000 |
| Yb3 | 0.025 -0.088 0.001 | -0.290 -0.007 -0.001 | -0.070 -0.037 0.001 | 0.000 0.000 0.000 | 0.000 0.000 0.000 |
| Yb4 | -0.025 -0.076 0.000 | 0.345 -0.006 0.001 | -0.118 0.036 -0.001 | 0.000 0.000 0.000 | 0.000 0.000 0.000 |
| Pb1 | 0.025 -0.120 0.003 | -0.334 -0.009 -0.001 | 0.006 -0.041 0.002 | 0.000 0.000 0.000 | 0.000 0.000 0.000 |
| Pb2 | 0.022 -0.094 0.001 | -0.246 -0.008 -0.001 | -0.118 -0.021 0.001 | 0.000 0.000 0.000 | 0.000 0.000 0.000 |
| Pb3 | -0.032 -0.107 0.003 | 0.448 -0.008 0.002 | -0.061 0.038 -0.001 | 0.000 0.000 0.000 | 0.000 0.000 0.000 |

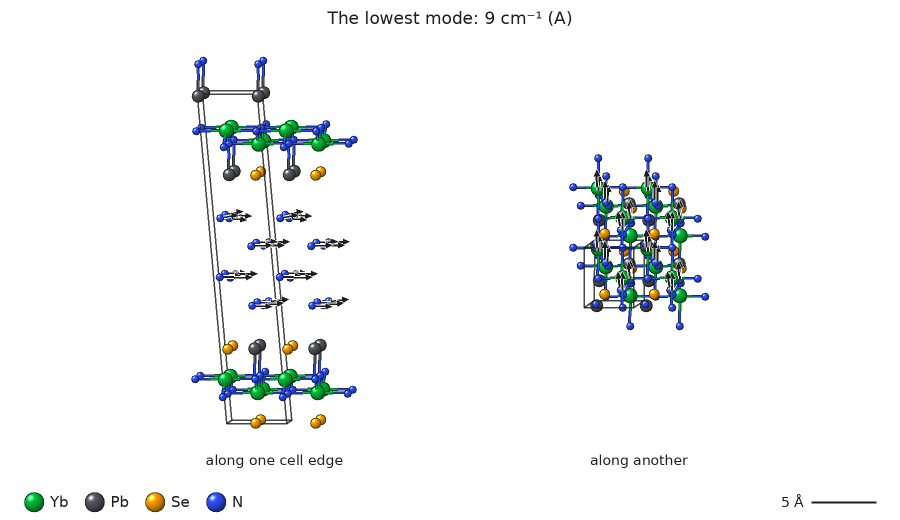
The lowest mode of polymorph S26 of Yb4Pb3Se3N12, at 9 cm⁻¹ (A). Its kinetic energy and motion: N 93%; shifts N₂ groups. The arrows give the atoms' displacements, much enlarged and seen along two edges of the cell. Those under 15% of the largest are left out.

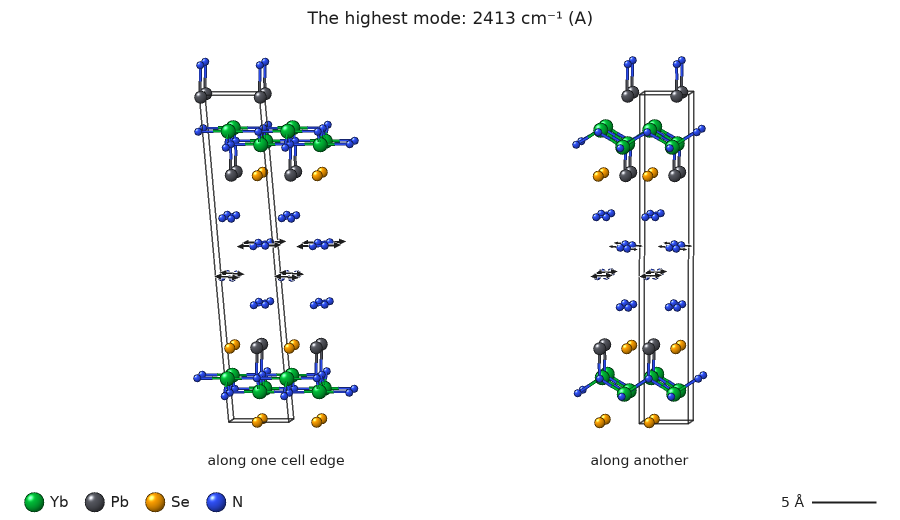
The highest mode of polymorph S26 of Yb4Pb3Se3N12, at 2413 cm⁻¹ (A). Its kinetic energy and motion: N 100%; stretches N–N. The arrows give the atoms' displacements, much enlarged and seen along two edges of the cell. Those under 15% of the largest are left out.

### Convergence and error bars

To test the settings, a mode was frozen in, by 0.03 Å for the atom that moves most, in both senses. The table has its normal coordinate Q in Å √amu, and the returned forces projected on it, in eV/(Å √amu). The frequency is 521.47 times the root of (F₋ − F₊)/2Q.

| Mode | k-mesh | Cutoff (eV) | Q | F₊ | F₋ | cm⁻¹ |
| --- | --- | --- | --- | --- | --- | --- |
| 52 cm⁻¹ (A) | 9×8×2 | 500 | 0.31701 | -0.003865 | 0.002570 | 52.54 |
| 52 cm⁻¹ (A) | 14×11×2 | 500 | 0.31701 | -0.003871 | 0.002574 | 52.58 |
| 52 cm⁻¹ (A) | 9×8×2 | 650 | 0.31701 | -0.003870 | 0.002591 | 52.64 |
| 2413 cm⁻¹ (A) | 9×8×2 | 500 | 0.20020 | -4.708305 | 4.059338 | 2440.17 |
| 2413 cm⁻¹ (A) | 14×11×2 | 500 | 0.20020 | -4.708304 | 4.059340 | 2440.17 |
| 2413 cm⁻¹ (A) | 9×8×2 | 650 | 0.20020 | -4.691801 | 4.050365 | 2436.62 |

So the mode at 52 cm⁻¹ (A) moves by 0.04 for the finer mesh, 0.11 for the higher cutoff, 0.79 for freezing the mode in place of single atoms and 0.41 for the noise in the force constants, which add in quadrature to ±0.9 cm⁻¹.

So the mode at 2413 cm⁻¹ (A) moves by 0.00 for the finer mesh, 3.55 for the higher cutoff, 27.57 for freezing the mode in place of single atoms and 0.36 for the noise in the force constants, which add in quadrature to ±27.9 cm⁻¹.

A frozen mode moves its atoms further than the force constants' step does, so in a stiff bond the change from freezing it is largely that longer step's anharmonicity, and overstates the error.

The error bars are numerical, and rounded up. They leave out the functional's own error, which is usually the larger, and all effects of temperature.

### Against the learned potential

The search kept no frequencies for this cell, so they can't be compared.


```
Our DFT code, r²SCAN+rVV10+U with spin, the search for a lower electronic state: 22 atoms (P1 at rest), 4×4×1 k-points, 500 eV, 3.4 min on one NVIDIA H100 GPU
Our DFT code, r²SCAN+rVV10+U with spin, a relaxation of the cell and the atoms: 22 atoms (P1 at rest), 9×8×2 k-points, 500 eV, 27.6 min on one NVIDIA H100 GPU
Our DFT code, r²SCAN+rVV10+U with spin, the forces and stress at rest: 22 atoms (P1 at rest), 9×8×2 k-points, 500 eV, 34 s on one NVIDIA H100 GPU
Our DFT code, r²SCAN+rVV10+U with spin, the forces of a displaced cell: 22 atoms (P1 at rest), 9×8×2 k-points, 500 eV, 33 s (median of 132 runs) on one NVIDIA H100 GPU
Our DFT code, r²SCAN+rVV10+U with spin, the forces of a frozen mode: 22 atoms (P1 at rest), 9×8×2 k-points, 500 eV, 33 s (median of 4 runs) on one NVIDIA H100 GPU
Our DFT code, r²SCAN+rVV10+U with spin, the forces of a frozen mode: 22 atoms (P1 at rest), 14×11×2 k-points, 500 eV, 63 s (median of 4 runs) on one NVIDIA H100 GPU
Our DFT code, r²SCAN+rVV10+U with spin, the forces of a frozen mode: 22 atoms (P1 at rest), 9×8×2 k-points, 650 eV, 53 s (median of 4 runs) on one NVIDIA H100 GPU
```

### Limits

Only Γ was calculated, so these modes say nothing of distortions that enlarge the cell. They are harmonic, at 0 K.

Further known sources of error: the size of the finite steps or strains.

## Permittivity and Born charges: polymorph S26 of Yb4Pb3Se3N12

### The electrons' response

A steady field polarises the electrons while the nuclei stay where they are. Density-functional perturbation theory gives that response, local fields included, here in HSE06 in our DFT code, starting from a mesh of 7×6×1 k-points. The cell is the one that was relaxed for the vibrations, in r²SCAN+rVV10 with a Hubbard U of 4.36 eV on Yb, and the axes are its Cartesian ones. The gap in this run is 0.69 eV. Our DFT code warns that this mesh is coarse for a field, which can put ε∞ off by several percent.

It printed the following, with the sites numbered from 0 in the order N1, N2, N3, N4, N5, N6, N7, N8, N9, N10, N11, N12, Se1, Se2, Se3, Yb1, Yb2, Yb3, Yb4, Pb1, Pb2, Pb3.

```
  ε∞ (high-frequency dielectric tensor):
        7.285601    -0.000745     0.015722
       -0.000753     8.215994    -0.182016
        0.015563    -0.182030     2.897964
  Born effective charges Z* (e; rows j = field, columns β = displacement):
    site 0:
        -0.02617   -0.01777   -0.02716
        -0.00988   -0.00209   -0.03699
        -0.08573   -0.11574   -0.01072
    site 1:
        -0.02144    0.01002    0.02616
         0.00943   -0.00380   -0.03797
         0.08157   -0.10632   -0.01939
    site 2:
        -4.58740    0.00099   -0.00999
         0.00049   -4.05222    0.07185
        -0.01011    0.11044   -1.23942
    site 3:
        -3.61640   -0.00003   -0.00782
        -0.00039   -4.27661    0.09382
        -0.00604    0.11389   -1.48791
    site 4:
        -0.00072   -0.00470   -0.00068
        -0.00488    0.00108    0.00034
         0.00239    0.00147    0.00070
    site 5:
        -0.00079    0.00493   -0.00005
         0.00455    0.00205    0.00233
        -0.00524    0.00759    0.00038
    site 6:
        -0.00044    0.00417   -0.00017
         0.00607   -0.00103   -0.00190
         0.00589   -0.00587    0.00055
    site 7:
        -0.00064   -0.00440    0.00097
        -0.00563   -0.00006   -0.00045
        -0.00239   -0.00183    0.00047
    site 8:
        -3.45213   -0.00104   -0.00714
        -0.00094   -3.93290    0.29284
        -0.00633    0.10186   -1.26407
    site 9:
        -3.64866    0.00016   -0.00804
         0.00115   -4.21401    0.12708
        -0.00631    0.09297   -1.43052
    site 10:
        -0.01447   -0.00086   -0.02725
         0.00104    0.00632    0.03676
        -0.08258    0.10352   -0.03880
    site 11:
        -0.00821    0.01008    0.02940
        -0.00123    0.00410    0.03691
         0.08740    0.11151   -0.04920
    site 12:
        -4.70296    0.00820   -0.01068
         0.00230   -5.76763   -0.00689
        -0.01478    0.18133   -0.63254
    site 13:
        -4.54472   -0.00999   -0.01156
         0.00026   -5.44928    0.14626
        -0.01031    0.17596   -0.67241
    site 14:
        -4.03408   -0.00021   -0.01008
        -0.00035   -4.32757    0.14379
        -0.00926    0.12595   -0.76421
    site 15:
         4.58350    0.00089    0.01138
         0.00185    3.80779   -0.09469
         0.01002   -0.09011    1.02401
    site 16:
         4.98110    0.00223    0.01082
         0.00003    3.46897   -0.03994
         0.01218   -0.08639    0.88353
    site 17:
         4.39778    0.00098    0.01048
         0.00095    4.10832   -0.10618
         0.00926   -0.12089    1.13467
    site 18:
         3.17398   -0.00157    0.00729
        -0.00077    4.42705   -0.18055
         0.00627   -0.13715    1.03473
    site 19:
         3.75281    0.00451    0.00949
        -0.00788    5.79938   -0.17354
         0.00805   -0.16655    1.13395
    site 20:
         3.92802    0.00000    0.00854
         0.00011    4.43790   -0.12909
         0.00743   -0.12504    1.29801
    site 21:
         3.84205   -0.00659    0.00608
         0.00372    5.96425   -0.14380
         0.00863   -0.17059    1.09817
  Z* charge neutrality: 8.593e-5 e pre-enforcement
```

The principal values of the electronic permittivity ε∞ are 2.892, 7.286 and 8.222, with a mean of 6.133. Their square roots, 1.700, 2.699 and 2.867, are the refractive indices well below the gap and above the vibrations.

The log of the vibrations tells of the spins and the U.

With spin, this code has no perturbation theory for an electric field in r²SCAN, so that is in the hybrid HSE06, without a U, on the same structure and in the same spin order.

### Born charges

A Born charge Z*(αβ) is the dipole along α that appears for each Å that the atom moves along β, which is also the force along β in a field along α. The charges have to sum to zero over the cell. Our DFT code's raw ones missed that by 8.6e-05 e, which it took off itself. The printed tensors come to the following in e, for one atom of each site:

| Site | Atoms | Mean | Principal values of the symmetric part |
| --- | --- | --- | --- |
| N1 | 1 | -0.013 | -0.11 0.00 0.08 |
| N2 | 1 | -0.015 | -0.11 -0.01 0.07 |
| N3 | 1 | -3.293 | -4.59 -4.06 -1.24 |
| N4 | 1 | -3.127 | -4.28 -3.62 -1.48 |
| N5 | 1 | 0.000 | 0.00 0.00 0.01 |
| N6 | 1 | 0.001 | -0.01 0.00 0.01 |
| N7 | 1 | 0.000 | -0.01 0.00 0.00 |
| N8 | 1 | 0.000 | -0.01 0.00 0.00 |
| N9 | 1 | -2.883 | -3.95 -3.45 -1.25 |
| N10 | 1 | -3.098 | -4.22 -3.65 -1.43 |
| N11 | 1 | -0.016 | -0.11 -0.01 0.07 |
| N12 | 1 | -0.018 | -0.12 -0.01 0.08 |
| Se1 | 1 | -3.701 | -5.77 -4.70 -0.63 |
| Se2 | 1 | -3.555 | -5.45 -4.54 -0.67 |
| Se3 | 1 | -3.042 | -4.33 -4.03 -0.76 |
| Yb1 | 1 | 3.138 | 1.02 3.81 4.58 |
| Yb2 | 1 | 3.111 | 0.88 3.47 4.98 |
| Yb3 | 1 | 3.214 | 1.13 4.11 4.40 |
| Yb4 | 1 | 2.879 | 1.03 3.17 4.43 |
| Pb1 | 1 | 3.562 | 1.13 3.75 5.81 |
| Pb2 | 1 | 3.221 | 1.29 3.93 4.44 |
| Pb3 | 1 | 3.635 | 1.09 3.84 5.97 |

The mean Born charges are -1.04 on N (nominally -3), -3.43 on Se (nominally +4), +3.09 on Yb (nominally +3) and +3.47 on Pb (nominally +4). A Born charge differs from the ion's own charge because electrons shift along the bonds as their lengths change. The nominal charges are only those assumed for the formula, and needn't be the ions' own.

### The lattice's part

In a slow field the ions move too, along the modes that were calculated for the vibrations at Γ. A mode with the mass-weighted eigenvector e has the dipole p(α) = Σ Z*(αβ) e(β)/√m, summed over the atoms, and adds 4π(e²/4πε₀) p(α) p(β)/(V ω²) to the permittivity, where e²/4πε₀ = 14.400 eV Å.

For the mode that adds most, at 52 cm⁻¹ (A), |p|² is 0.53957 e²/amu, ω² is 0.00985 eV/Å²/amu and V is 467.92 Å³. So it adds 4π × 14.400 × 0.53957/(467.92 × 0.00985) = 21.188 to the trace, or 7.063 to the mean. All the real modes that carry a dipole follow.

| cm⁻¹ | Symmetry | Dipole p (e/√amu) | Δε xx | yy | zz | yz | xz | xy | Mean |
| --- | --- | --- | --- | --- | --- | --- | --- | --- | --- |
| 11.2 | A | -0.0620 -0.0040 -0.0001 | 3.234 | 0.013 | 0.000 | 0.000 | 0.007 | 0.207 | 1.082 |
| 19.8 | A | 0.0011 -0.0081 0.0006 | 0.000 | 0.018 | 0.000 | -0.001 | 0.000 | -0.002 | 0.006 |
| 21.1 | A | 0.0003 0.0053 -0.0003 | 0.000 | 0.007 | 0.000 | 0.000 | 0.000 | 0.000 | 0.002 |
| 23.4 | A | 0.0015 -0.0358 0.0014 | 0.000 | 0.246 | 0.000 | -0.010 | 0.000 | -0.010 | 0.082 |
| 30.5 | A | -0.0291 -0.0335 -0.0001 | 0.096 | 0.127 | 0.000 | 0.000 | 0.000 | 0.111 | 0.074 |
| 32.2 | A | 0.0073 0.0387 -0.0095 | 0.005 | 0.152 | 0.009 | -0.037 | -0.007 | 0.029 | 0.055 |
| 36.3 | A | -0.0376 0.0183 -0.0012 | 0.113 | 0.027 | 0.000 | -0.002 | 0.004 | -0.055 | 0.047 |
| 40.1 | A | -0.0003 0.0147 0.0142 | 0.000 | 0.014 | 0.013 | 0.014 | 0.000 | 0.000 | 0.009 |
| 41.7 | A | 0.0364 -0.1488 0.0040 | 0.080 | 1.337 | 0.001 | -0.036 | 0.009 | -0.327 | 0.473 |
| 43.5 | A | 0.1150 0.0376 -0.0008 | 0.734 | 0.078 | 0.000 | -0.002 | -0.005 | 0.240 | 0.271 |
| 45.2 | A | -0.0065 0.0656 -0.0004 | 0.002 | 0.221 | 0.000 | -0.002 | 0.000 | -0.022 | 0.074 |
| 49.2 | A | -0.1624 -0.0243 0.0002 | 1.145 | 0.026 | 0.000 | 0.000 | -0.001 | 0.172 | 0.390 |
| 50.1 | A | -0.0069 0.4220 -0.0154 | 0.002 | 7.473 | 0.010 | -0.272 | 0.004 | -0.122 | 2.495 |
| 51.7 | A | 0.0014 0.7341 -0.0253 | 0.000 | 21.163 | 0.025 | -0.729 | -0.001 | 0.039 | 7.063 |
| 57.2 | A | 0.0002 -0.0282 0.0037 | 0.000 | 0.026 | 0.000 | -0.003 | 0.000 | 0.000 | 0.009 |
| 60.9 | A | -0.0012 -0.7074 0.0284 | 0.000 | 14.175 | 0.023 | -0.569 | -0.001 | 0.023 | 4.733 |
| 61.5 | A | -0.0035 0.2221 -0.0016 | 0.000 | 1.370 | 0.000 | -0.010 | 0.000 | -0.022 | 0.457 |
| 63.5 | A | -0.0037 0.1178 -0.0031 | 0.000 | 0.362 | 0.000 | -0.009 | 0.000 | -0.011 | 0.121 |
| 65.0 | A | -0.0274 0.0367 -0.0008 | 0.019 | 0.034 | 0.000 | -0.001 | 0.001 | -0.025 | 0.017 |
| 70.3 | A | 0.0021 0.0655 0.0004 | 0.000 | 0.091 | 0.000 | 0.001 | 0.000 | 0.003 | 0.031 |
| 72.6 | A | -0.0061 -0.0357 0.0016 | 0.001 | 0.025 | 0.000 | -0.001 | 0.000 | 0.004 | 0.009 |
| 75.4 | A | 0.0009 -0.0198 -0.0216 | 0.000 | 0.007 | 0.009 | 0.008 | 0.000 | 0.000 | 0.005 |
| 76.7 | A | -0.0018 0.3821 -0.0121 | 0.000 | 2.611 | 0.003 | -0.083 | 0.000 | -0.012 | 0.871 |
| 77.5 | A | 0.0020 -0.0116 0.0350 | 0.000 | 0.002 | 0.021 | -0.007 | 0.001 | 0.000 | 0.008 |
| 83.3 | A | 0.0077 0.0280 -0.0093 | 0.001 | 0.012 | 0.001 | -0.004 | -0.001 | 0.003 | 0.005 |
| 88.2 | A | 0.1900 0.0061 -0.0003 | 0.488 | 0.001 | 0.000 | 0.000 | -0.001 | 0.016 | 0.163 |
| 92.0 | A | -0.5233 0.0070 -0.0021 | 3.401 | 0.001 | 0.000 | 0.000 | 0.014 | -0.045 | 1.134 |
| 93.4 | A | 0.0254 0.0057 -0.0011 | 0.008 | 0.000 | 0.000 | 0.000 | 0.000 | 0.002 | 0.003 |
| 95.1 | A | 0.6756 0.0052 0.0004 | 5.309 | 0.000 | 0.000 | 0.000 | 0.003 | 0.041 | 1.770 |
| 96.2 | A | -0.1981 -0.0024 -0.0043 | 0.446 | 0.000 | 0.000 | 0.000 | 0.010 | 0.005 | 0.149 |
| 96.6 | A | -0.0929 -0.0068 -0.0006 | 0.097 | 0.001 | 0.000 | 0.000 | 0.001 | 0.007 | 0.033 |
| 97.4 | A | 0.3271 -0.0021 0.0046 | 1.187 | 0.000 | 0.000 | 0.000 | 0.017 | -0.008 | 0.396 |
| 97.5 | A | 0.0279 -0.0070 0.0046 | 0.009 | 0.001 | 0.000 | 0.000 | 0.001 | -0.002 | 0.003 |
| 98.6 | A | -0.5361 0.0015 -0.0003 | 3.111 | 0.000 | 0.000 | 0.000 | 0.002 | -0.009 | 1.037 |
| 99.2 | A | 0.0184 0.0123 -0.0821 | 0.004 | 0.002 | 0.072 | -0.011 | -0.016 | 0.002 | 0.026 |
| 100.9 | A | -0.0142 0.1207 -0.0815 | 0.002 | 0.150 | 0.069 | -0.102 | 0.012 | -0.018 | 0.074 |
| 102.0 | A | -0.0023 -0.6041 0.0107 | 0.000 | 3.685 | 0.001 | -0.066 | 0.000 | 0.014 | 1.229 |
| 107.3 | A | 0.0003 -0.0209 -0.0727 | 0.000 | 0.004 | 0.048 | 0.014 | 0.000 | 0.000 | 0.017 |
| 123.6 | A | 0.0000 -0.0046 0.0318 | 0.000 | 0.000 | 0.007 | -0.001 | 0.000 | 0.000 | 0.002 |
| 144.3 | A | 0.0174 -0.0001 -0.0001 | 0.002 | 0.000 | 0.000 | 0.000 | 0.000 | 0.000 | 0.001 |
| 146.9 | A | -0.0018 0.0076 0.0709 | 0.000 | 0.000 | 0.025 | 0.003 | -0.001 | 0.000 | 0.008 |
| 147.6 | A | -0.1401 0.0000 -0.0010 | 0.095 | 0.000 | 0.000 | 0.000 | 0.001 | 0.000 | 0.032 |
| 148.9 | A | -0.0003 0.0027 0.0148 | 0.000 | 0.000 | 0.001 | 0.000 | 0.000 | 0.000 | 0.000 |
| 163.5 | A | -0.0001 0.1568 -0.0085 | 0.000 | 0.097 | 0.000 | -0.005 | 0.000 | 0.000 | 0.032 |
| 169.0 | A | 0.0000 0.0329 -0.0019 | 0.000 | 0.004 | 0.000 | 0.000 | 0.000 | 0.000 | 0.001 |
| 183.1 | A | 0.0000 -0.0107 -0.0736 | 0.000 | 0.000 | 0.017 | 0.002 | 0.000 | 0.000 | 0.006 |
| 305.2 | A | 0.0003 -1.5845 0.0680 | 0.000 | 2.835 | 0.005 | -0.122 | 0.000 | 0.000 | 0.947 |
| 325.2 | A | 0.0026 -1.4456 0.0535 | 0.000 | 2.078 | 0.003 | -0.077 | 0.000 | -0.004 | 0.694 |
| 374.8 | A | -0.2264 -0.0017 -0.0007 | 0.038 | 0.000 | 0.000 | 0.000 | 0.000 | 0.000 | 0.013 |
| 381.0 | A | -2.0487 -0.0018 -0.0056 | 3.041 | 0.000 | 0.000 | 0.000 | 0.008 | 0.003 | 1.014 |
| 404.5 | A | 0.0031 0.0484 0.1348 | 0.000 | 0.002 | 0.012 | 0.004 | 0.000 | 0.000 | 0.004 |
| 415.0 | A | -0.0041 -0.2549 0.0069 | 0.000 | 0.040 | 0.000 | -0.001 | 0.000 | 0.001 | 0.013 |
| 418.7 | A | 0.1087 -0.0018 0.0004 | 0.007 | 0.000 | 0.000 | 0.000 | 0.000 | 0.000 | 0.002 |
| 429.9 | A | 0.0039 -0.3734 0.0077 | 0.000 | 0.079 | 0.000 | -0.002 | 0.000 | -0.001 | 0.026 |
| 439.3 | A | 0.0000 0.0022 -0.1333 | 0.000 | 0.000 | 0.010 | 0.000 | 0.000 | 0.000 | 0.003 |
| 454.0 | A | 0.3081 0.0007 0.0016 | 0.048 | 0.000 | 0.000 | 0.000 | 0.000 | 0.000 | 0.016 |
| 493.8 | A | -0.0014 0.0043 0.5838 | 0.000 | 0.000 | 0.147 | 0.001 | 0.000 | 0.000 | 0.049 |
| 525.2 | A | -0.0009 0.0181 0.4203 | 0.000 | 0.000 | 0.067 | 0.003 | 0.000 | 0.000 | 0.022 |
| 2397.1 | A | 0.0047 0.0028 0.0697 | 0.000 | 0.000 | 0.000 | 0.000 | 0.000 | 0.000 | 0.000 |
| 2397.2 | A | 0.0046 -0.0011 -0.0231 | 0.000 | 0.000 | 0.000 | 0.000 | 0.000 | 0.000 | 0.000 |
| 2411.4 | A | 0.0001 -0.0003 -0.0015 | 0.000 | 0.000 | 0.000 | 0.000 | 0.000 | 0.000 | 0.000 |
| 2412.6 | A | 0.0000 0.0005 0.0001 | 0.000 | 0.000 | 0.000 | 0.000 | 0.000 | 0.000 | 0.000 |

The mode at 9 cm⁻¹ (A) can't be told from zero, as the noise in the force constants is worth up to 11 cm⁻¹ there.

Since a mode that carries a dipole isn't safely real, the harmonic static permittivity isn't defined. ε∞ and the real modes alone give a mean of 33.44.

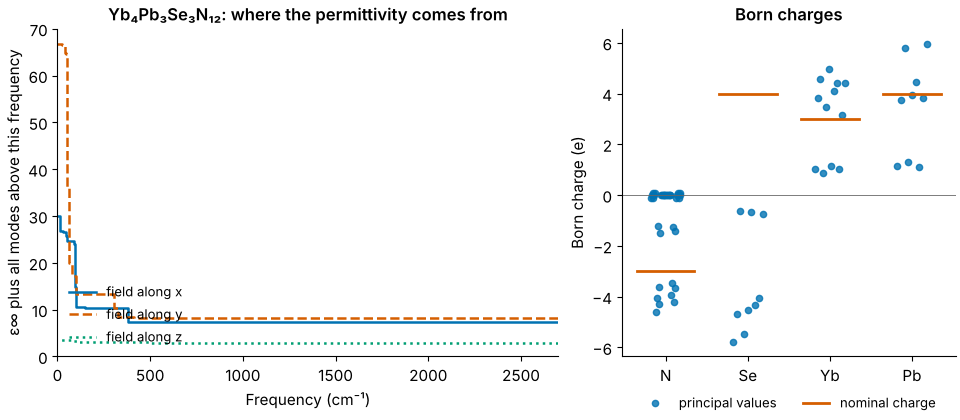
Left: the diagonal entries of the permittivity of polymorph S26 of Yb4Pb3Se3N12, as ε∞ plus what each real polar mode adds, summed from the highest mode down. Modes that aren't safely real are left out, so they don't reach a static value. Right: the three principal values of the Born charge of each site, by element.

### Longitudinal modes

A long longitudinal wave of polarisation carries its own field, which stiffens it. For a wave along the unit vector q, the dynamical matrix gains 4π(e²/4πε₀) (q·p)(q·p)′/(V q·ε∞·q) between any two polar modes. The table has the polar modes' frequencies in cm⁻¹, in order, without that field and for waves along each axis. A row needn't be one mode throughout, since the field mixes them.

| No field | q along x | q along y | q along z |
| --- | --- | --- | --- |
| 9.2 | 9.2 | 9.6 | 9.2 |
| 11.2 | 11.8 | 11.2 | 11.2 |
| 19.8 | 19.8 | 19.8 | 19.8 |
| 21.1 | 21.1 | 21.1 | 21.1 |
| 23.4 | 23.4 | 23.4 | 23.4 |
| 30.5 | 30.5 | 30.5 | 30.5 |
| 32.2 | 32.2 | 32.2 | 32.2 |
| 36.3 | 36.3 | 36.3 | 36.3 |
| 40.1 | 40.1 | 40.1 | 40.1 |
| 41.7 | 41.8 | 41.9 | 41.7 |
| 43.5 | 44.0 | 43.6 | 43.5 |
| 45.2 | 45.2 | 45.2 | 45.2 |
| 49.2 | 50.1 | 49.2 | 49.2 |
| 50.1 | 50.2 | 50.4 | 50.1 |
| 51.7 | 51.7 | 56.5 | 51.9 |
| 57.2 | 57.2 | 57.2 | 57.2 |
| 60.9 | 60.9 | 61.5 | 61.1 |
| 61.5 | 61.5 | 63.4 | 61.5 |
| 63.5 | 63.5 | 65.0 | 63.5 |
| 65.0 | 65.0 | 70.2 | 65.0 |
| 70.3 | 70.3 | 72.6 | 70.3 |
| 72.6 | 72.6 | 74.1 | 72.6 |
| 75.4 | 75.4 | 75.4 | 75.5 |
| 76.7 | 76.7 | 77.5 | 76.7 |
| 77.5 | 77.5 | 83.3 | 77.8 |
| 83.3 | 83.4 | 88.2 | 83.4 |
| 88.2 | 88.4 | 91.3 | 88.2 |
| 92.0 | 92.9 | 92.0 | 92.0 |
| 93.4 | 93.4 | 93.4 | 93.4 |
| 95.1 | 96.0 | 95.1 | 95.1 |
| 96.2 | 96.5 | 96.2 | 96.2 |
| 96.6 | 96.9 | 96.6 | 96.6 |
| 97.4 | 97.5 | 97.4 | 97.4 |
| 97.5 | 97.9 | 97.5 | 97.5 |
| 98.6 | 99.2 | 98.6 | 98.6 |
| 99.2 | 100.9 | 99.2 | 99.7 |
| 100.9 | 102.0 | 101.0 | 102.0 |
| 102.0 | 107.3 | 107.3 | 102.4 |
| 107.3 | 123.6 | 123.6 | 108.4 |
| 123.6 | 141.1 | 137.3 | 123.7 |
| 144.3 | 144.4 | 144.3 | 144.3 |
| 146.9 | 146.9 | 146.9 | 147.5 |
| 147.6 | 148.9 | 147.6 | 147.6 |
| 148.9 | 151.8 | 148.9 | 148.9 |
| 163.5 | 163.5 | 164.7 | 163.5 |
| 169.0 | 169.0 | 169.0 | 169.0 |
| 183.1 | 183.1 | 183.1 | 183.6 |
| 305.2 | 305.2 | 315.4 | 305.4 |
| 325.2 | 325.2 | 374.8 | 325.3 |
| 374.8 | 374.8 | 381.0 | 374.8 |
| 381.0 | 404.5 | 399.1 | 381.0 |
| 404.5 | 415.0 | 404.8 | 405.1 |
| 415.0 | 418.5 | 418.7 | 415.0 |
| 418.7 | 429.9 | 418.7 | 418.7 |
| 429.9 | 439.3 | 439.3 | 429.9 |
| 439.3 | 447.1 | 439.8 | 439.9 |
| 454.0 | 469.6 | 454.0 | 454.0 |
| 493.8 | 493.8 | 493.8 | 503.6 |
| 525.2 | 525.2 | 525.2 | 534.1 |
| 2397.1 | 2397.1 | 2397.1 | 2397.1 |
| 2397.2 | 2397.2 | 2397.2 | 2397.2 |
| 2411.4 | 2411.4 | 2411.4 | 2411.4 |
| 2412.6 | 2412.6 | 2412.6 | 2412.6 |

Over all directions the highest polar vibration reaches 2413 cm⁻¹, against 2413 without the field.

### Error bars

The response was calculated again on the same structure on a mesh of 5×4×1, to see how much rests on the k-points. That run printed:

```
  ε∞ (high-frequency dielectric tensor):
        7.073737    -0.000546     0.015084
       -0.000544     7.833013    -0.167763
        0.014865    -0.167776     2.895959
  Born effective charges Z* (e; rows j = field, columns β = displacement):
    site 0:
        -0.02600   -0.01772   -0.02722
        -0.00965   -0.00203   -0.03714
        -0.08631   -0.11694   -0.01088
    site 1:
        -0.02136    0.00999    0.02594
         0.00936   -0.00383   -0.03797
         0.08144   -0.10658   -0.01953
    site 2:
        -4.61647    0.00158   -0.00995
         0.00044   -4.05481    0.07043
        -0.01016    0.10983   -1.24522
    site 3:
        -3.63562    0.00001   -0.00785
        -0.00038   -4.27530    0.09371
        -0.00609    0.11345   -1.49117
    site 4:
        -0.00072   -0.00471   -0.00070
        -0.00489    0.00108    0.00030
         0.00231    0.00135    0.00070
    site 5:
        -0.00079    0.00493   -0.00007
         0.00455    0.00206    0.00236
        -0.00533    0.00772    0.00036
    site 6:
        -0.00044    0.00417   -0.00015
         0.00608   -0.00104   -0.00194
         0.00597   -0.00601    0.00056
    site 7:
        -0.00064   -0.00441    0.00099
        -0.00563   -0.00005   -0.00041
        -0.00231   -0.00171    0.00047
    site 8:
        -3.46122   -0.00142   -0.00744
        -0.00089   -3.93717    0.28757
        -0.00636    0.10110   -1.26364
    site 9:
        -3.65781    0.00014   -0.00798
         0.00110   -4.20811    0.12729
        -0.00634    0.09238   -1.43146
    site 10:
        -0.01439   -0.00088   -0.02701
         0.00095    0.00654    0.03670
        -0.08243    0.10374   -0.03885
    site 11:
        -0.00814    0.01005    0.02940
        -0.00130    0.00431    0.03698
         0.08801    0.11269   -0.04917
    site 12:
        -4.71785    0.00777   -0.01044
         0.00197   -5.73978    0.00086
        -0.01470    0.18045   -0.63406
    site 13:
        -4.55078   -0.00993   -0.01154
         0.00051   -5.43225    0.14722
        -0.01035    0.17542   -0.67429
    site 14:
        -4.03961   -0.00025   -0.00999
        -0.00036   -4.31193    0.14251
        -0.00926    0.12562   -0.77189
    site 15:
         4.59946    0.00088    0.01135
         0.00175    3.80312   -0.09421
         0.01008   -0.08975    1.02258
    site 16:
         5.01663    0.00237    0.01069
         0.00019    3.46841   -0.03645
         0.01222   -0.08547    0.88315
    site 17:
         4.40773    0.00099    0.01041
         0.00096    4.10483   -0.10698
         0.00930   -0.12060    1.13537
    site 18:
         3.19304   -0.00181    0.00745
        -0.00081    4.42992   -0.17721
         0.00632   -0.13644    1.03863
    site 19:
         3.75562    0.00448    0.00942
        -0.00786    5.78141   -0.17463
         0.00806   -0.16575    1.13629
    site 20:
         3.93652    0.00003    0.00844
         0.00014    4.42517   -0.12752
         0.00743   -0.12453    1.31165
    site 21:
         3.84284   -0.00626    0.00627
         0.00376    5.93945   -0.15149
         0.00853   -0.16996    1.10041
  Z* charge neutrality: 1.213e-4 e pre-enforcement
```

Its mean ε∞ is 5.9342, and its Born charges differ from the first run's by at most 0.036 e. Our DFT code warns that this run's mesh is coarse for a field.

The mean of ε∞ is 6.13 ± 0.20. Worked out again, it changes by 0.199 with the field's response from the other k-mesh.

By our DFT code's own warning the response is unsettled on its k-mesh, so the true error from the mesh may be several times these bars.

The error bars are numerical, and rounded up. They leave out the functional's own error, which is usually the larger, and all effects of temperature.


```
Our DFT code, HSE06 with spin, ε∞ and the Born charges: 22 atoms (P1 at rest), 5×4×1 k-points, 500 eV, 12.8 min on one NVIDIA H100 GPU
Our DFT code, HSE06 with spin, ε∞ and the Born charges on the finer mesh: 22 atoms (P1 at rest), 7×6×1 k-points, 500 eV, 20.8 min on one NVIDIA H100 GPU
```

### Limits

The static value is harmonic, at 0 K and fixed cell shape, and leaves out any conduction by ions or electrons.

## Piezoelectricity, polarisation and second harmonics: polymorph S26 of Yb4Pb3Se3N12

### Strained cells

The point group 1 has no inversion centre, so a strain can polarise the crystal. The relaxed cell was strained in each of the six ways, in both senses, with the atoms held at their fractional places. Each cell gave its polarisation as a Berry phase, its stress and its forces, in r²SCAN+rVV10 with a Hubbard U of 4.36 eV on Yb in our DFT code, on a mesh of 10×9×2 k-points. Shears are engineering strains, and a positive stress is a tension. The phases are along the cell's three vectors, in cycles, and only their changes mean anything. For each cell our DFT code printed the axis, the mesh, and the electronic, ionic and total phases, and returned the stress in GPa, as xx, yy, zz, yz, xz and xy, and the forces in eV/Å:

```
strain xx +1%
b1 10×9×2 -0.84230918 122.84247905 122.00016987
b2 10×9×2 0.10473860 78.99026099 79.09499959
b3 10×9×2 0.47696448 107.52531170 108.00227617
stress 1.4515 1.0334 0.3048 -0.0183 0.0084 -0.0008
N1 0.50012 0.54132 0.00540
N2 0.48561 -0.53398 0.01768
N3 0.00038 -0.00376 -0.08397
N4 -0.00042 0.00343 0.05415
N5 0.30013 0.42930 -0.01196
N6 0.31323 -0.43952 0.01954
N7 -0.31312 0.43994 -0.01943
N8 -0.29996 -0.42982 0.01132
N9 -0.00001 0.00608 0.07966
N10 0.00043 -0.00372 -0.06143
N11 -0.48596 0.53392 -0.01841
N12 -0.50045 -0.54108 -0.00427
Se1 -0.00015 -0.00553 0.02374
Se2 0.00031 0.00035 -0.03033
Se3 -0.00026 0.00050 0.03049
Yb1 0.00081 -0.00197 -0.08147
Yb2 -0.00057 0.00242 0.09572
Yb3 -0.00071 0.00254 0.08251
Yb4 0.00064 -0.00421 -0.11923
Pb1 0.00016 -0.00141 -0.01507
Pb2 -0.00013 -0.00045 0.00887
Pb3 -0.00008 0.00565 0.01648

strain xx -1%
b1 10×9×2 -0.84220479 122.84247905 122.00027427
b2 10×9×2 0.10741717 78.99026099 79.09767816
b3 10×9×2 0.47618428 107.52531170 108.00149597
stress -1.5439 -1.0939 -0.3390 0.0199 -0.0079 -0.0012
N1 -0.50502 -0.55930 -0.00571
N2 -0.49097 0.55382 -0.01717
N3 -0.00102 0.00372 0.09326
N4 0.00058 0.00116 -0.06285
N5 -0.30798 -0.44795 0.01215
N6 -0.31332 0.45030 -0.02045
N7 0.31344 -0.44987 0.02113
N8 0.30816 0.44739 -0.01340
N9 0.00110 -0.00433 -0.09126
N10 -0.00053 0.00235 0.07102
N11 0.49057 -0.55357 0.01916
N12 0.50462 0.55883 0.00569
Se1 0.00046 0.00475 -0.02757
Se2 -0.00038 -0.00020 0.03445
Se3 0.00033 -0.00203 -0.03322
Yb1 -0.00071 0.00391 0.08949
Yb2 0.00097 -0.00334 -0.10671
Yb3 0.00083 -0.00479 -0.09287
Yb4 -0.00136 0.00532 0.13519
Pb1 -0.00001 0.00107 0.01250
Pb2 0.00008 -0.00108 -0.00725
Pb3 0.00019 -0.00618 -0.01560

strain yy +1%
b1 10×9×2 -0.84223805 122.84247905 122.00024100
b2 10×9×2 0.10506736 78.99026099 79.09532834
b3 10×9×2 0.47639278 107.52531170 108.00170447
stress 1.0208 2.1486 0.3128 -0.0311 0.0108 -0.0015
N1 0.57978 0.63582 0.00476
N2 0.58214 -0.64905 0.02315
N3 -0.00028 0.00634 0.00203
N4 0.00004 -0.00387 -0.00119
N5 0.60626 0.87784 -0.02469
N6 0.60960 -0.86756 0.03895
N7 -0.60948 0.86800 -0.03821
N8 -0.60608 -0.87839 0.02349
N9 0.00053 -0.00696 -0.01201
N10 -0.00002 -0.00500 0.01153
N11 -0.58249 0.64940 -0.02063
N12 -0.58011 -0.63622 -0.00548
Se1 0.00010 -0.01778 0.00089
Se2 0.00001 0.00073 -0.00012
Se3 0.00008 -0.00032 -0.02120
Yb1 0.00019 -0.00070 -0.03272
Yb2 0.00005 0.01212 0.03426
Yb3 -0.00012 0.01261 0.03972
Yb4 -0.00013 -0.01861 -0.06238
Pb1 0.00026 -0.00926 -0.08020
Pb2 -0.00015 0.00291 0.04461
Pb3 -0.00016 0.02791 0.07540

strain yy -1%
b1 10×9×2 -0.84227519 122.84247905 122.00020387
b2 10×9×2 0.10707861 78.99026099 79.09733960
b3 10×9×2 0.47675408 107.52531170 108.00206578
stress -1.1079 -2.3297 -0.3287 0.0382 -0.0109 -0.0003
N1 -0.60405 -0.65026 -0.00504
N2 -0.60834 0.66720 -0.02313
N3 -0.00023 -0.00792 -0.00392
N4 0.00002 0.00960 0.00050
N5 -0.65218 -0.92366 0.02617
N6 -0.64694 0.90367 -0.04183
N7 0.64705 -0.90327 0.04184
N8 0.65236 0.92314 -0.02682
N9 0.00043 0.01015 0.01220
N10 0.00003 0.00371 -0.01050
N11 0.60796 -0.66740 0.02167
N12 0.60364 0.65046 0.00704
Se1 0.00018 0.01752 -0.00199
Se2 -0.00005 -0.00085 0.00125
Se3 -0.00004 -0.00097 0.02160
Yb1 0.00000 0.00218 0.03514
Yb2 0.00025 -0.01417 -0.03975
Yb3 0.00015 -0.01567 -0.04423
Yb4 -0.00047 0.02107 0.07184
Pb1 -0.00011 0.00927 0.07918
Pb2 0.00011 -0.00475 -0.04517
Pb3 0.00026 -0.02903 -0.07606

strain zz +1%
b1 10×9×2 -0.84225615 122.84247905 122.00022291
b2 10×9×2 0.10639644 78.99026099 79.09665743
b3 10×9×2 0.47629507 107.52531170 108.00160676
stress 0.3033 0.3106 0.8153 0.0002 0.0006 -0.0012
N1 0.00849 0.00653 0.00295
N2 0.00790 -0.00593 -0.00275
N3 -0.00052 -0.00333 -0.06562
N4 0.00023 0.00586 0.03252
N5 -0.00380 -0.00551 0.00019
N6 0.00099 0.00022 -0.00043
N7 -0.00092 0.00015 0.00084
N8 0.00395 0.00502 -0.00115
N9 0.00072 0.00084 -0.00962
N10 -0.00027 0.00114 -0.00077
N11 -0.00817 0.00563 -0.00365
N12 -0.00863 -0.00641 0.00432
Se1 0.00005 0.00002 0.07283
Se2 -0.00006 -0.00059 -0.07240
Se3 0.00027 -0.00251 -0.03070
Yb1 -0.00046 0.00419 0.01081
Yb2 0.00064 -0.00512 0.00271
Yb3 0.00054 -0.00797 -0.00411
Yb4 -0.00085 0.00573 0.01429
Pb1 0.00040 -0.00267 -0.13832
Pb2 -0.00013 -0.00012 0.07560
Pb3 -0.00035 0.00483 0.11243

strain zz -1%
b1 10×9×2 -0.84225695 122.84247905 122.00022211
b2 10×9×2 0.10577799 78.99026099 79.09603897
b3 10×9×2 0.47686913 107.52531170 108.00218082
stress -0.3403 -0.3310 -0.8913 -0.0011 0.0000 -0.0006
N1 -0.00432 -0.00290 -0.00353
N2 -0.00484 0.00496 0.00453
N3 0.00004 0.00321 0.06593
N4 -0.00024 -0.00109 -0.02606
N5 -0.00266 -0.00182 -0.00034
N6 0.00058 -0.00125 0.00009
N7 -0.00043 0.00175 0.00029
N8 0.00286 0.00122 -0.00057
N9 0.00019 0.00158 0.01835
N10 0.00035 -0.00320 -0.00911
N11 0.00436 -0.00441 0.00429
N12 0.00368 0.00252 -0.00372
Se1 0.00023 -0.00179 -0.08057
Se2 0.00004 0.00116 0.08056
Se3 -0.00029 0.00119 0.03619
Yb1 0.00068 -0.00228 -0.01389
Yb2 -0.00037 0.00452 -0.00061
Yb3 -0.00054 0.00599 0.00440
Yb4 0.00033 -0.00538 -0.02050
Pb1 -0.00028 0.00248 0.14998
Pb2 0.00012 -0.00140 -0.08260
Pb3 0.00052 -0.00506 -0.12309

strain yz +2%
b1 10×9×2 -0.84206925 122.84247905 122.00040980
b2 10×9×2 0.10086964 78.99026099 79.09113063
b3 10×9×2 0.47656413 107.52531170 108.00187582
stress -0.0462 -0.0720 -0.0009 0.6498 -0.0003 0.0216
N1 0.01835 0.01598 -0.00380
N2 -0.03436 0.04202 0.00305
N3 -0.00039 -0.06668 -0.00392
N4 0.00002 0.01524 0.00433
N5 -0.03496 -0.04982 -0.00531
N6 -0.05302 0.07595 0.00321
N7 0.05325 -0.07500 -0.00302
N8 0.03524 0.04889 0.00455
N9 0.00061 0.01719 0.00506
N10 0.00006 -0.00002 -0.00023
N11 0.03358 -0.03717 -0.00344
N12 -0.01909 -0.02003 0.00526
Se1 0.00073 0.03968 0.00289
Se2 0.00056 -0.05607 -0.00449
Se3 0.00005 0.01261 -0.00187
Yb1 0.00011 -0.12034 0.00261
Yb2 0.00026 0.12239 -0.01064
Yb3 0.00003 0.14028 -0.00373
Yb4 -0.00031 -0.17419 0.00575
Pb1 -0.00030 -0.09757 -0.00049
Pb2 -0.00004 0.05658 -0.00159
Pb3 -0.00038 0.11006 0.00580

strain yz -2%
b1 10×9×2 -0.84245214 122.84247905 122.00002691
b2 10×9×2 0.11125093 78.99026099 79.10151192
b3 10×9×2 0.47656836 107.52531170 108.00188006
stress 0.0302 0.0658 -0.0033 -0.6494 0.0015 -0.0234
N1 -0.00746 -0.00529 0.00416
N2 0.04393 -0.04996 -0.00088
N3 -0.00008 0.06595 0.00068
N4 -0.00001 -0.00987 -0.00160
N5 0.03490 0.05149 0.00402
N6 0.06076 -0.08557 -0.00166
N7 -0.06076 0.08546 0.00216
N8 -0.03484 -0.05164 -0.00506
N9 0.00033 -0.01496 -0.00372
N10 -0.00002 -0.00221 -0.00112
N11 -0.04390 0.04526 0.00228
N12 0.00748 0.00920 -0.00438
Se1 -0.00049 -0.04098 -0.00468
Se2 -0.00060 0.05618 0.00520
Se3 -0.00004 -0.01403 0.00335
Yb1 0.00017 0.12045 -0.01535
Yb2 -0.00005 -0.12128 0.01740
Yb3 -0.00008 -0.14079 0.01111
Yb4 -0.00022 0.17406 -0.00352
Pb1 0.00045 0.09750 0.00403
Pb2 0.00002 -0.05846 -0.00199
Pb3 0.00053 -0.11053 -0.01042

strain xz +2%
b1 10×9×2 -0.82736716 122.84247905 122.01511189
b2 10×9×2 0.10609140 78.99026099 79.09635239
b3 10×9×2 0.47654126 107.52531170 108.00185296
stress -0.0208 0.0105 -0.0290 -0.0014 0.5848 -0.0418
N1 0.01521 0.01636 -0.00004
N2 0.03921 -0.04292 0.00192
N3 -0.17655 -0.00001 0.00414
N4 0.11447 0.00241 -0.00359
N5 -0.02611 -0.03658 -0.00280
N6 0.04232 -0.05944 -0.00050
N7 -0.04252 0.06001 0.00085
N8 0.02664 0.03618 0.00176
N9 0.08502 0.00081 -0.00513
N10 -0.10525 -0.00083 0.00428
N11 -0.04093 0.04261 -0.00090
N12 -0.01565 -0.01691 0.00068
Se1 0.07196 -0.00078 -0.00854
Se2 -0.07980 0.00060 0.00942
Se3 0.06707 -0.00104 -0.00942
Yb1 -0.18209 0.00031 -0.00207
Yb2 0.19059 0.00068 0.00127
Yb3 0.18607 -0.00043 0.00072
Yb4 -0.19933 0.00017 0.00847
Pb1 -0.02226 -0.00022 -0.00080
Pb2 0.03001 -0.00069 0.00041
Pb3 0.02194 -0.00029 -0.00015

strain xz -2%
b1 10×9×2 -0.85714913 122.84247905 121.98532992
b2 10×9×2 0.10597753 78.99026099 79.09623852
b3 10×9×2 0.47656891 107.52531170 108.00188060
stress -0.0535 -0.0329 -0.0304 0.0004 -0.5838 0.0400
N1 -0.00588 -0.00704 -0.00002
N2 -0.03129 0.03645 0.00053
N3 0.17615 0.00005 0.00532
N4 -0.11460 0.00221 -0.00473
N5 0.02255 0.03368 0.00197
N6 -0.03783 0.05406 0.00121
N7 0.03826 -0.05379 -0.00069
N8 -0.02273 -0.03437 -0.00289
N9 -0.08411 0.00057 -0.00608
N10 0.10533 -0.00066 0.00575
N11 0.03227 -0.03585 0.00034
N12 0.00560 0.00723 0.00011
Se1 -0.07158 -0.00130 -0.00875
Se2 0.07971 0.00014 0.00915
Se3 -0.06693 -0.00115 -0.01054
Yb1 0.18245 0.00016 0.00024
Yb2 -0.19050 0.00024 -0.00102
Yb3 -0.18616 -0.00041 -0.00126
Yb4 0.19877 0.00044 0.01127
Pb1 0.02242 -0.00022 -0.00223
Pb2 -0.03005 -0.00062 0.00118
Pb3 -0.02184 0.00018 0.00112

strain xy +2%
b1 10×9×2 -0.84514258 122.84247905 121.99733647
b2 10×9×2 0.10614962 78.99026099 79.09641061
b3 10×9×2 0.47668913 107.52531170 108.00200083
stress -0.0410 -0.0877 -0.0098 0.0257 -0.0413 2.3154
N1 1.05955 1.14107 0.01227
N2 -1.12545 1.24057 -0.04041
N3 -0.01140 -0.00053 0.00093
N4 0.01076 0.00254 -0.00182
N5 0.84954 1.21010 -0.03339
N6 -0.91974 1.30829 -0.05971
N7 0.91989 -1.30779 0.06047
N8 -0.84935 -1.21061 0.03289
N9 0.00984 0.00114 -0.00206
N10 0.00455 -0.00032 0.00206
N11 1.12485 -1.24039 0.04246
N12 -1.05941 -1.14086 -0.00909
Se1 -0.01759 0.00111 -0.00050
Se2 -0.00159 -0.00002 -0.00085
Se3 0.00239 -0.00082 0.00063
Yb1 -0.01262 0.00164 0.00525
Yb2 0.01650 -0.00127 -0.00441
Yb3 0.00055 -0.00229 -0.00625
Yb4 -0.01950 0.00165 0.00712
Pb1 -0.00353 0.00015 -0.00201
Pb2 0.00107 -0.00102 -0.00004
Pb3 0.02069 -0.00235 -0.00356

strain xy -2%
b1 10×9×2 -0.83937716 122.84247905 122.00310189
b2 10×9×2 0.10604603 78.99026099 79.09630701
b3 10×9×2 0.47644721 107.52531170 108.00175891
stress -0.0417 -0.0853 -0.0085 -0.0194 0.0407 -2.3168
N1 -1.13879 -1.23174 -0.01290
N2 1.04668 -1.14659 0.03717
N3 0.01091 -0.00076 0.00233
N4 -0.01062 0.00260 -0.00086
N5 -0.91027 -1.31413 0.03651
N6 0.86540 -1.21240 0.05408
N7 -0.86533 1.21272 -0.05409
N8 0.91043 1.31355 -0.03787
N9 -0.00882 0.00115 -0.00362
N10 -0.00468 -0.00038 0.00109
N11 -1.04681 1.14650 -0.03899
N12 1.13792 1.23144 0.01185
Se1 0.01784 0.00132 0.00078
Se2 0.00152 -0.00043 0.00056
Se3 -0.00232 -0.00073 0.00092
Yb1 0.01271 0.00093 0.00468
Yb2 -0.01618 -0.00073 -0.00545
Yb3 -0.00037 -0.00144 -0.00683
Yb4 0.01880 0.00064 0.00703
Pb1 0.00369 0.00004 0.00281
Pb2 -0.00112 -0.00072 -0.00094
Pb3 -0.02056 -0.00086 0.00172
```

A change of one cycle is a polarisation of one electron's charge times that vector over the volume. For the strain xz the phases change by 0.02978, 0.00011, -0.00003 over 4%. Multiplying by the unstrained vectors, dividing by 467.92 Å³ and by the strain, and taking 1 e/Å² as 16.022 C/m² gives 0.099, 0.001, 0.000 C/m² along x, y and z. Here and below a 3×6 matrix has the polarisation along x, y and z as rows and the strains xx, yy, zz, yz, xz and xy as columns. With the atoms held, and averaged over the symmetry, the piezoelectric tensor e in C/m² is:

```
-0.001   0.000   0.000   0.001   0.099  -0.019
-0.023  -0.015   0.006  -0.042   0.001   0.000
 0.035  -0.015  -0.026   0.001   0.000   0.005
```

The mode at 9 cm⁻¹ (A) can't be told from zero, as the noise in the force constants is worth up to 11 cm⁻¹ there.

The atoms' shifts under a strain go as the inverse of the force constants, so with such a mode they aren't defined, and the relaxed tensor isn't given.

The log of the vibrations tells of the spins and the U.

### Polarisation

The point group 1 is polar. A polarisation has a meaning only against a non-polar reference, and the nearest centrosymmetric arrangement that was found in this cell needs an atom to move by 0.93 Å, so none is given.

### Second harmonics

The second-harmonic coefficients weren't calculated, since third-order perturbation theory was used only without spin.

The error bars are numerical, and rounded up. They leave out the functional's own error, which is usually the larger, and all effects of temperature.


```
Our DFT code, r²SCAN+rVV10+U with spin, the stress and forces of a strained cell: 22 atoms (P1 at rest), 10×9×2 k-points, 500 eV, 122 s (median of 12 runs) on one NVIDIA H100 GPU
```

### Limits

All values are at 0 K, for a single domain.

## Infrared spectrum and reflectivity: polymorph S26 of Yb4Pb3Se3N12

### The lines

A vibration absorbs infrared light if it moves charge. Its dipole p is the sum over the atoms of the Born charge times the mass-weighted eigenvector over the root of the mass. The modes are from r²SCAN+rVV10 with a Hubbard U of 4.36 eV on Yb and the Born charges from HSE06, both in our DFT code. A line's strength, averaged over directions, is 974.88 |p|² in km/mol of cells, with p in e/√amu. For the strongest, at 381 cm⁻¹ (A), that is 974.88 × 4.19720 = 4091.8 km/mol, and the cell holds one formula unit.

The log of the vibrations tells of the spins and the U.

| cm⁻¹ | µm | Symmetry | Strength (km/mol per formula unit) | Share of all (%) | Share along x, y, z (%) | Kinetic energy and motion |
| --- | --- | --- | --- | --- | --- | --- |
| 11.2 | 895.1 | A | 3.76 | 0.0 | 100 0 0 | Yb 43%, Pb 37% |
| 19.8 | 505.2 | A | 0.0651 | 0.0 | 2 98 0 | N 92%; shifts N₂ groups |
| 21.1 | 473.2 | A | 0.0273 | 0.0 | 0 99 0 | Yb 40%, Pb 37% |
| 23.4 | 427.6 | A | 1.25 | 0.0 | 0 100 0 | N 92%; shifts N₂ groups |
| 30.5 | 328.3 | A | 1.92 | 0.0 | 43 57 0 | N 91%; shifts N₂ groups |
| 32.2 | 310.5 | A | 1.60 | 0.0 | 3 91 6 | N 93%; shifts N₂ groups |
| 36.3 | 275.8 | A | 1.71 | 0.0 | 81 19 0 | Pb 84% |
| 40.1 | 249.6 | A | 0.406 | 0.0 | 0 52 48 | Pb 41%, Yb 34% |
| 41.7 | 239.7 | A | 22.9 | 0.2 | 6 94 0 | N 84%; shifts N₂ groups |
| 43.5 | 229.7 | A | 14.3 | 0.1 | 90 10 0 | Pb 44%, Yb 28%, N 27% |
| 45.2 | 221.2 | A | 4.23 | 0.0 | 1 99 0 | N 83%; shifts N₂ groups |
| 49.2 | 203.2 | A | 26.3 | 0.2 | 98 2 0 | Pb 51%, Yb 43% |
| 50.1 | 199.8 | A | 174 | 1.4 | 0 100 0 | Pb 83%, Se 16% |
| 51.7 | 193.2 | A | 526 | 4.2 | 0 100 0 | Se 71%, Pb 23% |
| 57.2 | 175.0 | A | 0.790 | 0.0 | 0 98 2 | N 99%; turns N₂ groups |
| 60.9 | 164.1 | A | 489 | 3.9 | 0 100 0 | Se 62%, Pb 20%, N 16% |
| 61.5 | 162.5 | A | 48.1 | 0.4 | 0 100 0 | N 81%; shifts N₂ groups |
| 63.5 | 157.5 | A | 13.5 | 0.1 | 0 100 0 | N 98%; shifts N₂ groups |
| 65.0 | 153.8 | A | 2.05 | 0.0 | 36 64 0 | N 98%; shifts N₂ groups |
| 70.3 | 142.3 | A | 4.19 | 0.0 | 0 100 0 | Yb 48%, Pb 34%, Se 16% |
| 72.6 | 137.7 | A | 1.28 | 0.0 | 3 97 0 | N 99%; turns N₂ groups |
| 75.4 | 132.7 | A | 0.839 | 0.0 | 0 46 54 | N 73%, Pb 24%; turns N₂ groups |
| 76.7 | 130.4 | A | 142 | 1.1 | 0 100 0 | Yb 55%, Se 25%, Pb 20% |
| 77.5 | 129.0 | A | 1.33 | 0.0 | 0 10 90 | Pb 55%, N 40% |
| 83.3 | 120.0 | A | 0.909 | 0.0 | 6 84 9 | N 88%; shifts N₂ groups |
| 88.2 | 113.4 | A | 35.2 | 0.3 | 100 0 0 | N 95%; turns N₂ groups |
| 92.0 | 108.7 | A | 267 | 2.1 | 100 0 0 | Se 78% |
| 93.4 | 107.1 | A | 0.660 | 0.0 | 95 5 0 | N 99%; turns N₂ groups |
| 95.1 | 105.2 | A | 445 | 3.5 | 100 0 0 | Se 61%, N 28% |
| 96.2 | 104.0 | A | 38.3 | 0.3 | 100 0 0 | N 77%; turns N₂ groups |
| 96.6 | 103.6 | A | 8.46 | 0.1 | 99 1 0 | N 86%; turns N₂ groups |
| 97.4 | 102.7 | A | 104 | 0.8 | 100 0 0 | N 80%, Se 15%; turns N₂ groups |
| 97.5 | 102.6 | A | 0.829 | 0.0 | 92 6 3 | N 84% |
| 98.6 | 101.5 | A | 280 | 2.2 | 100 0 0 | Se 90% |
| 99.2 | 100.8 | A | 7.05 | 0.1 | 5 2 93 | Se 35%, Yb 34%, N 20% |
| 100.9 | 99.1 | A | 20.9 | 0.2 | 1 68 31 | Pb 49%, Yb 18%, N 17% |
| 102.0 | 98.0 | A | 356 | 2.8 | 0 100 0 | Se 66%, Pb 32% |
| 107.3 | 93.2 | A | 5.58 | 0.0 | 0 8 92 | Pb 39%, Yb 34%, Se 23% |
| 123.6 | 80.9 | A | 1.00 | 0.0 | 0 2 98 | Yb 69%, Pb 15% |
| 144.3 | 69.3 | A | 0.295 | 0.0 | 100 0 0 | Yb 99% |
| 146.9 | 68.1 | A | 4.96 | 0.0 | 0 1 99 | Yb 51%, Se 48% |
| 147.6 | 67.7 | A | 19.1 | 0.2 | 100 0 0 | Yb 99% |
| 148.9 | 67.2 | A | 0.222 | 0.0 | 0 3 97 | Yb 55%, Se 44% |
| 163.5 | 61.2 | A | 24.0 | 0.2 | 0 100 0 | Yb 98% |
| 169.0 | 59.2 | A | 1.06 | 0.0 | 0 100 0 | Yb 99% |
| 183.1 | 54.6 | A | 5.39 | 0.0 | 0 2 98 | Se 74%, Yb 24% |
| 305.2 | 32.8 | A | 2452 | 19.5 | 0 100 0 | N 94%; stretches Yb–N |
| 325.2 | 30.8 | A | 2040 | 16.2 | 0 100 0 | N 96%; stretches Yb–N |
| 374.8 | 26.7 | A | 50.0 | 0.4 | 100 0 0 | N 95%; stretches Yb–N |
| 381.0 | 26.2 | A | 4092 | 32.5 | 100 0 0 | N 95%; stretches Yb–N |
| 404.5 | 24.7 | A | 20.0 | 0.2 | 0 11 89 | N 98%; stretches Yb–N |
| 415.0 | 24.1 | A | 63.4 | 0.5 | 0 100 0 | N 100%; stretches Yb–N |
| 418.7 | 23.9 | A | 11.5 | 0.1 | 100 0 0 | N 100%; stretches Yb–N |
| 429.9 | 23.3 | A | 136 | 1.1 | 0 100 0 | N 100%; stretches Yb–N |
| 439.3 | 22.8 | A | 17.3 | 0.1 | 0 0 100 | N 98%; stretches Pb–N |
| 454.0 | 22.0 | A | 92.5 | 0.7 | 100 0 0 | N 98%; stretches Yb–N |
| 493.8 | 20.3 | A | 332 | 2.6 | 0 0 100 | N 95%; stretches Pb–N and Yb–N |
| 525.2 | 19.0 | A | 173 | 1.4 | 0 0 100 | N 95%; stretches Pb–N and Yb–N |
| 2397.1 | 4.2 | A | 4.76 | 0.0 | 0 0 99 | N 100%; stretches N–N |
| 2397.2 | 4.2 | A | 0.541 | 0.0 | 4 0 96 | N 100%; stretches N–N |
| 2411.4 | 4.1 | A | 0.0023 | 0.0 | 0 4 95 | N 100%; stretches N–N |
| 2412.6 | 4.1 | A | 0.0002 | 0.0 | 0 95 5 | N 100%; stretches N–N |

The mode at 9 cm⁻¹ (A) can't be told from zero, as the noise in the force constants is worth up to 11 cm⁻¹ there.

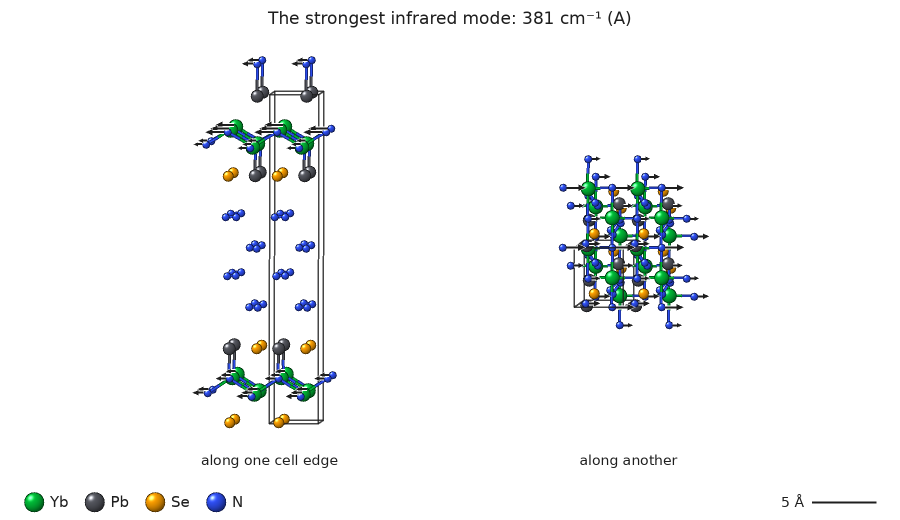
The strongest infrared mode of polymorph S26 of Yb4Pb3Se3N12, at 381 cm⁻¹ (A). Its kinetic energy and motion: N 95%; stretches Yb–N. The arrows give the atoms' displacements, much enlarged and seen along two edges of the cell. Those under 15% of the largest are left out.

### The spectrum

A line's oscillator tensor is S(αβ) = 4π(e²/4πε₀) p(α) p(β)/V, with e²/4πε₀ = 14.400 eV Å and V = 467.92 Å³, times 521.47² to put it in cm⁻². With ε∞, from the permittivity's run, in the last row:

| cm⁻¹ | S xx | yy | zz | yz | xz | xy |
| --- | --- | --- | --- | --- | --- | --- |
| 11.2 | 404 | 2 | 0 | 0 | 1 | 26 |
| 19.8 | 0 | 7 | 0 | 0 | 0 | -1 |
| 21.1 | 0 | 3 | 0 | 0 | 0 | 0 |
| 23.4 | 0 | 135 | 0 | -5 | 0 | -6 |
| 30.5 | 89 | 118 | 0 | 0 | 0 | 103 |
| 32.2 | 6 | 157 | 10 | -39 | -7 | 30 |
| 36.3 | 149 | 35 | 0 | -2 | 5 | -72 |
| 40.1 | 0 | 23 | 21 | 22 | 0 | 0 |
| 41.7 | 140 | 2328 | 2 | -62 | 15 | -570 |
| 43.5 | 1392 | 149 | 0 | -3 | -10 | 455 |
| 45.2 | 4 | 452 | 0 | -3 | 0 | -45 |
| 49.2 | 2773 | 62 | 0 | 0 | -3 | 415 |
| 50.1 | 5 | 18730 | 25 | -683 | 11 | -307 |
| 51.7 | 0 | 56674 | 67 | -1952 | -4 | 105 |
| 57.2 | 0 | 84 | 1 | -11 | 0 | -1 |
| 60.9 | 0 | 52624 | 85 | -2113 | -3 | 86 |
| 61.5 | 1 | 5185 | 0 | -37 | 1 | -82 |
| 63.5 | 1 | 1458 | 1 | -38 | 1 | -45 |
| 65.0 | 79 | 142 | 0 | -3 | 2 | -106 |
| 70.3 | 0 | 452 | 0 | 3 | 0 | 14 |
| 72.6 | 4 | 134 | 0 | -6 | -1 | 23 |
| 75.4 | 0 | 41 | 49 | 45 | -2 | -2 |
| 76.7 | 0 | 15352 | 15 | -485 | 2 | -73 |
| 77.5 | 0 | 14 | 129 | -43 | 7 | -2 |
| 83.3 | 6 | 83 | 9 | -27 | -8 | 23 |
| 88.2 | 3797 | 4 | 0 | 0 | -7 | 122 |
| 92.0 | 28797 | 5 | 0 | -2 | 115 | -385 |
| 93.4 | 68 | 3 | 0 | -1 | -3 | 15 |
| 95.1 | 48000 | 3 | 0 | 0 | 30 | 371 |
| 96.2 | 4128 | 1 | 2 | 1 | 89 | 50 |
| 96.6 | 908 | 5 | 0 | 0 | 5 | 67 |
| 97.4 | 11252 | 0 | 2 | -1 | 158 | -74 |
| 97.5 | 82 | 5 | 2 | -3 | 14 | -21 |
| 98.6 | 30218 | 0 | 0 | 0 | 20 | -86 |
| 99.2 | 36 | 16 | 709 | -106 | -159 | 24 |
| 100.9 | 21 | 1532 | 699 | -1035 | 122 | -180 |
| 102.0 | 1 | 38376 | 12 | -683 | -3 | 146 |
| 107.3 | 0 | 46 | 555 | 160 | -3 | -1 |
| 123.6 | 0 | 2 | 106 | -15 | 0 | 0 |
| 144.3 | 32 | 0 | 0 | 0 | 0 | 0 |
| 146.9 | 0 | 6 | 529 | 57 | -13 | -1 |
| 147.6 | 2063 | 0 | 0 | 0 | 14 | 0 |
| 148.9 | 0 | 1 | 23 | 4 | 0 | 0 |
| 163.5 | 0 | 2586 | 8 | -140 | 0 | -2 |
| 169.0 | 0 | 114 | 0 | -6 | 0 | 0 |
| 183.1 | 0 | 12 | 570 | 83 | 0 | 0 |
| 305.2 | 0 | 264012 | 487 | -11335 | 2 | -43 |
| 325.2 | 1 | 219769 | 301 | -8129 | 15 | -395 |
| 374.8 | 5389 | 0 | 0 | 0 | 17 | 39 |
| 381.0 | 441372 | 0 | 3 | 1 | 1200 | 380 |
| 404.5 | 1 | 246 | 1910 | 686 | 43 | 16 |
| 415.0 | 2 | 6834 | 5 | -185 | -3 | 110 |
| 418.7 | 1243 | 0 | 0 | 0 | 5 | -21 |
| 429.9 | 2 | 14662 | 6 | -303 | 3 | -153 |
| 439.3 | 0 | 1 | 1870 | -31 | 0 | 0 |
| 454.0 | 9981 | 0 | 0 | 0 | 51 | 23 |
| 493.8 | 0 | 2 | 35846 | 262 | -84 | -1 |
| 525.2 | 0 | 34 | 18574 | 799 | -38 | -2 |
| 2397.1 | 2 | 1 | 511 | 20 | 35 | 1 |
| 2397.2 | 2 | 0 | 56 | 3 | -11 | -1 |
| 2411.4 | 0 | 0 | 0 | 0 | 0 | 0 |
| 2412.6 | 0 | 0 | 0 | 0 | 0 | 0 |
| ε∞ | 7.286 | 8.216 | 2.898 | -0.182 | 0.016 | -0.001 |

Each line is a damped oscillator, which adds S/(ω₀² − ω² − iγω) to ε∞. A harmonic calculation gives no γ, so for drawing and tabulating the curves it is set to 3 cm⁻¹ plus 2% of ω₀, which is a setting and not a result. The peaks' heights rest on that, and their areas don't. With the complex index N = √ε, the reflectivity at normal incidence is |(N − 1)/(N + 1)|² and the absorption coefficient is 4πω Im N, with ω in cm⁻¹. Where a line is strong enough for its longitudinal frequency to lie well above it compared with the damping, the real part of the permittivity along its polarisation is negative over much of the range between the two, so light of that polarisation is strongly reflected there (a reststrahlen band), with a peak reflectivity that depends on the assumed damping. The permittivity has off-diagonal entries, which mix the polarisations, so these curves from its diagonal are approximate.

| cm⁻¹ | ε xx (real, imaginary) | ε yy (real, imaginary) | ε zz (real, imaginary) | Reflectivity along x, y, z (%) | Mean absorption (cm⁻¹) |
| --- | --- | --- | --- | --- | --- |
| 40 | 34.27, 3.79 | 129.32, 22.84 | 3.59, 0.17 | 50.3 70.6 9.6 | 229 |
| 80 | 57.69, 7.77 | -39.14, 19.60 | 3.41, 0.28 | 59.1 87.3 8.9 | 2354 |
| 120 | -13.20, 2.76 | -9.57, 2.23 | 2.80, 0.16 | 90.1 87.6 6.4 | 3425 |
| 160 | 2.66, 0.55 | 6.74, 1.64 | 2.96, 0.06 | 6.3 20.6 7.0 | 334 |
| 200 | 7.24, 0.23 | 10.90, 0.43 | 3.00, 0.03 | 21.0 28.7 7.2 | 96.4 |
| 240 | 9.69, 0.22 | 16.57, 0.75 | 3.14, 0.01 | 26.4 36.7 7.7 | 131 |
| 280 | 12.12, 0.34 | 31.10, 3.84 | 3.23, 0.02 | 30.7 48.6 8.1 | 465 |
| 320 | 16.36, 0.86 | 16.54, 40.97 | 3.27, 0.07 | 36.5 60.8 8.3 | 5152 |
| 360 | 33.52, 6.75 | -9.14, 2.00 | 3.37, 0.03 | 50.3 88.1 8.7 | 5473 |
| 400 | -21.07, 7.98 | 0.07, 0.83 | 3.71, 0.30 | 86.5 15.5 10.1 | 8995 |
| 440 | -1.96, 1.19 | 0.49, 1.03 | 3.69, 0.46 | 60.2 8.5 10.2 | 3962 |
| 480 | 1.05, 0.41 | 3.22, 0.18 | 5.40, 1.09 | 1.0 8.1 16.4 | 968 |
| 520 | 3.05, 0.18 | 4.41, 0.11 | 2.85, 1.98 | 7.4 12.6 11.4 | 1377 |
| 560 | 4.09, 0.10 | 5.16, 0.07 | 1.87, 0.15 | 11.5 15.1 2.5 | 223 |
| 600 | 4.75, 0.07 | 5.69, 0.05 | 2.34, 0.04 | 13.8 16.7 4.4 | 99.6 |
| 640 | 5.21, 0.05 | 6.08, 0.04 | 2.52, 0.02 | 15.3 17.9 5.1 | 65.1 |
| 680 | 5.54, 0.04 | 6.38, 0.03 | 2.61, 0.01 | 16.3 18.7 5.5 | 47.9 |
| 720 | 5.79, 0.03 | 6.61, 0.02 | 2.67, 0.01 | 17.0 19.4 5.8 | 37.4 |
| 760 | 5.99, 0.02 | 6.81, 0.02 | 2.71, 0.01 | 17.6 19.9 6.0 | 30.4 |
| 800 | 6.14, 0.02 | 6.96, 0.01 | 2.74, 0.00 | 18.1 20.3 6.1 | 25.4 |
| 840 | 6.27, 0.01 | 7.10, 0.01 | 2.76, 0.00 | 18.4 20.6 6.2 | 21.6 |
| 880 | 6.38, 0.01 | 7.21, 0.01 | 2.78, 0.00 | 18.7 20.9 6.3 | 18.7 |
| 920 | 6.47, 0.01 | 7.30, 0.01 | 2.79, 0.00 | 19.0 21.1 6.3 | 16.4 |
| 960 | 6.55, 0.01 | 7.38, 0.01 | 2.81, 0.00 | 19.2 21.3 6.4 | 14.5 |
| 1000 | 6.61, 0.01 | 7.45, 0.01 | 2.82, 0.00 | 19.4 21.5 6.4 | 12.9 |
| 1040 | 6.67, 0.01 | 7.52, 0.01 | 2.82, 0.00 | 19.5 21.7 6.4 | 11.6 |
| 1080 | 6.72, 0.01 | 7.57, 0.01 | 2.83, 0.00 | 19.6 21.8 6.5 | 10.5 |
| 1120 | 6.76, 0.00 | 7.62, 0.00 | 2.84, 0.00 | 19.8 21.9 6.5 | 9.58 |
| 1160 | 6.80, 0.00 | 7.66, 0.00 | 2.84, 0.00 | 19.9 22.0 6.5 | 8.77 |
| 1200 | 6.84, 0.00 | 7.70, 0.00 | 2.85, 0.00 | 20.0 22.1 6.5 | 8.06 |
| 1240 | 6.87, 0.00 | 7.74, 0.00 | 2.85, 0.00 | 20.0 22.2 6.6 | 7.44 |
| 1280 | 6.90, 0.00 | 7.77, 0.00 | 2.85, 0.00 | 20.1 22.3 6.6 | 6.89 |
| 1320 | 6.92, 0.00 | 7.79, 0.00 | 2.86, 0.00 | 20.2 22.3 6.6 | 6.40 |
| 1360 | 6.94, 0.00 | 7.82, 0.00 | 2.86, 0.00 | 20.2 22.4 6.6 | 5.96 |
| 1400 | 6.96, 0.00 | 7.84, 0.00 | 2.86, 0.00 | 20.3 22.4 6.6 | 5.57 |
| 1440 | 6.98, 0.00 | 7.86, 0.00 | 2.86, 0.00 | 20.3 22.5 6.6 | 5.22 |
| 1480 | 7.00, 0.00 | 7.88, 0.00 | 2.87, 0.00 | 20.4 22.5 6.6 | 4.90 |
| 1520 | 7.02, 0.00 | 7.90, 0.00 | 2.87, 0.00 | 20.4 22.6 6.6 | 4.62 |
| 1560 | 7.03, 0.00 | 7.92, 0.00 | 2.87, 0.00 | 20.5 22.6 6.6 | 4.35 |
| 1600 | 7.04, 0.00 | 7.93, 0.00 | 2.87, 0.00 | 20.5 22.7 6.6 | 4.11 |
| 1640 | 7.06, 0.00 | 7.95, 0.00 | 2.87, 0.00 | 20.5 22.7 6.6 | 3.89 |
| 1680 | 7.07, 0.00 | 7.96, 0.00 | 2.87, 0.00 | 20.5 22.7 6.7 | 3.69 |
| 1720 | 7.08, 0.00 | 7.97, 0.00 | 2.88, 0.00 | 20.6 22.7 6.7 | 3.51 |
| 1760 | 7.09, 0.00 | 7.98, 0.00 | 2.88, 0.00 | 20.6 22.8 6.7 | 3.34 |
| 1800 | 7.10, 0.00 | 7.99, 0.00 | 2.88, 0.00 | 20.6 22.8 6.7 | 3.18 |
| 1840 | 7.10, 0.00 | 8.00, 0.00 | 2.88, 0.00 | 20.6 22.8 6.7 | 3.04 |
| 1880 | 7.11, 0.00 | 8.01, 0.00 | 2.88, 0.00 | 20.7 22.8 6.7 | 2.90 |
| 1920 | 7.12, 0.00 | 8.02, 0.00 | 2.88, 0.00 | 20.7 22.9 6.7 | 2.78 |
| 1960 | 7.13, 0.00 | 8.03, 0.00 | 2.88, 0.00 | 20.7 22.9 6.7 | 2.67 |
| 2000 | 7.13, 0.00 | 8.04, 0.00 | 2.88, 0.00 | 20.7 22.9 6.7 | 2.56 |
| 2040 | 7.14, 0.00 | 8.04, 0.00 | 2.88, 0.00 | 20.7 22.9 6.7 | 2.47 |
| 2080 | 7.14, 0.00 | 8.05, 0.00 | 2.88, 0.00 | 20.7 22.9 6.7 | 2.39 |
| 2120 | 7.15, 0.00 | 8.06, 0.00 | 2.88, 0.00 | 20.8 22.9 6.7 | 2.32 |
| 2160 | 7.16, 0.00 | 8.06, 0.00 | 2.88, 0.00 | 20.8 23.0 6.7 | 2.28 |
| 2200 | 7.16, 0.00 | 8.07, 0.00 | 2.88, 0.00 | 20.8 23.0 6.7 | 2.26 |
| 2240 | 7.16, 0.00 | 8.07, 0.00 | 2.89, 0.00 | 20.8 23.0 6.7 | 2.31 |
| 2280 | 7.17, 0.00 | 8.08, 0.00 | 2.89, 0.00 | 20.8 23.0 6.7 | 2.50 |
| 2320 | 7.17, 0.00 | 8.08, 0.00 | 2.89, 0.00 | 20.8 23.0 6.7 | 3.15 |
| 2360 | 7.18, 0.00 | 8.09, 0.00 | 2.89, 0.00 | 20.8 23.0 6.7 | 6.14 |
| 2400 | 7.18, 0.00 | 8.09, 0.00 | 2.89, 0.00 | 20.8 23.0 6.7 | 15.3 |
| 2440 | 7.18, 0.00 | 8.10, 0.00 | 2.89, 0.00 | 20.8 23.0 6.7 | 5.30 |
| 2480 | 7.19, 0.00 | 8.10, 0.00 | 2.89, 0.00 | 20.9 23.0 6.7 | 2.82 |
| 2520 | 7.19, 0.00 | 8.10, 0.00 | 2.89, 0.00 | 20.9 23.0 6.7 | 2.14 |
| 2560 | 7.19, 0.00 | 8.11, 0.00 | 2.89, 0.00 | 20.9 23.1 6.7 | 1.84 |
| 2600 | 7.20, 0.00 | 8.11, 0.00 | 2.89, 0.00 | 20.9 23.1 6.7 | 1.68 |
| 2640 | 7.20, 0.00 | 8.11, 0.00 | 2.89, 0.00 | 20.9 23.1 6.7 | 1.56 |
| 2680 | 7.20, 0.00 | 8.12, 0.00 | 2.89, 0.00 | 20.9 23.1 6.7 | 1.48 |
| 2720 | 7.20, 0.00 | 8.12, 0.00 | 2.89, 0.00 | 20.9 23.1 6.7 | 1.41 |
| 2760 | 7.21, 0.00 | 8.12, 0.00 | 2.89, 0.00 | 20.9 23.1 6.7 | 1.35 |
| 2800 | 7.21, 0.00 | 8.13, 0.00 | 2.89, 0.00 | 20.9 23.1 6.7 | 1.30 |

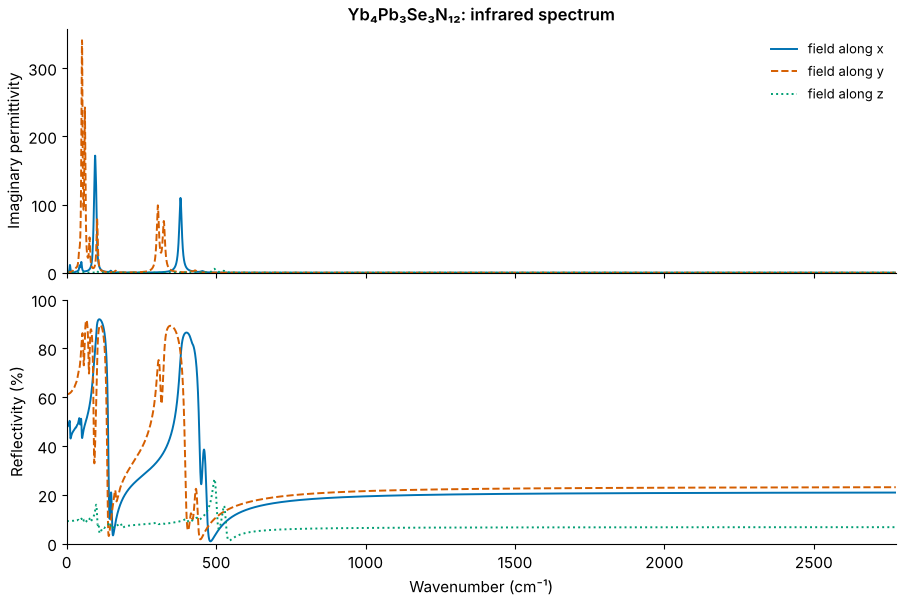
The imaginary permittivity (top) and the reflectivity at normal incidence (bottom) of polymorph S26 of Yb4Pb3Se3N12, for light polarised along each Cartesian axis. Each line has an assumed width of 3 cm⁻¹ plus 2% of its frequency.

Without damping, the widest bands of negative permittivity are 381–447 cm⁻¹ along x; 325–399 cm⁻¹ along y; 494–503 cm⁻¹ along z.

### Error bars

The whole strength is 12593 ± 36 km/mol per formula unit. Worked out again, it changes by 5.0 with every frequency raised by 1.54%, as the tests moved the first frozen mode, with its noise added in quadrature; by 35.3 with the field's response from the other k-mesh. In quadrature those give 35.7.

The error bars are numerical, and rounded up. They leave out the functional's own error, which is usually the larger, and all effects of temperature.

### Limits

Widths are assumed. Overtones, combinations, free carriers and the shifts that a powder's grains cause are left out.

## Phonon polaritons: polymorph S26 of Yb4Pb3Se3N12

The modes are from r²SCAN+rVV10 with a Hubbard U of 4.36 eV on Yb, and the response to a field from HSE06, in our DFT code. The log of the vibrations tells of the spins and the U. The mode at 9 cm⁻¹ (A) can't be told from zero, as the noise in the force constants is worth up to 11 cm⁻¹ there. Such modes are left out below.

Light and a polar vibration of the same frequency mix into a phonon polariton. Its wave vector is k = 2πν√ε(ν), where ε(ν) is ε∞ plus each mode's S/(ν₀² − ν²). The strengths S follow from the Born charges and the modes, and are printed in the log of the infrared spectrum.

With ε∞ of 7.286, 8.216 and 2.898 along x, y and z, and without damping, these give the following. A dash marks a negative permittivity, at which no wave travels. Only the diagonal is used, which is approximate in a crystal of this low symmetry.

| cm⁻¹ | ε xx | ε yy | ε zz | k/2π along x, y, z's fields (cm⁻¹) |
| --- | --- | --- | --- | --- |
| 40.4 | 36.98 | 147.52 | 2.82 | 246 491 68 |
| 80.4 | 60.33 | -44.85 | 3.31 | 624 – 146 |
| 120.4 | -13.06 | -9.45 | 2.86 | – – 203 |
| 160.4 | 2.69 | 8.12 | 2.96 | 263 457 276 |
| 200.4 | 7.27 | 10.96 | 3.00 | 540 663 347 |
| 240.4 | 9.72 | 16.68 | 3.14 | 749 982 426 |
| 280.4 | 12.16 | 32.05 | 3.23 | 978 1587 504 |
| 320.4 | 16.49 | 50.11 | 3.32 | 1301 2268 583 |
| 360.4 | 35.74 | -9.21 | 3.37 | 2155 – 662 |
| 400.4 | -22.69 | 0.24 | 4.09 | – 195 810 |
| 440.4 | -1.83 | 0.13 | 1.82 | – 160 595 |
| 480.4 | 1.04 | 3.23 | 5.96 | 489 863 1173 |
| 520.4 | 3.05 | 4.42 | 5.22 | 909 1094 1188 |
| 560.4 | 4.10 | 5.16 | 1.86 | 1135 1273 764 |
| 600.4 | 4.76 | 5.69 | 2.34 | 1310 1432 918 |
| 640.4 | 5.21 | 6.08 | 2.52 | 1462 1579 1016 |
| 680.4 | 5.54 | 6.38 | 2.61 | 1602 1718 1100 |
| 720.4 | 5.79 | 6.62 | 2.67 | 1734 1853 1177 |
| 760.4 | 5.99 | 6.81 | 2.71 | 1861 1984 1252 |
| 800.4 | 6.15 | 6.97 | 2.74 | 1984 2112 1325 |
| 840.4 | 6.27 | 7.10 | 2.76 | 2105 2239 1397 |
| 880.4 | 6.38 | 7.21 | 2.78 | 2224 2364 1468 |
| 920.4 | 6.47 | 7.30 | 2.80 | 2341 2487 1539 |
| 960.4 | 6.55 | 7.38 | 2.81 | 2458 2610 1609 |
| 1000.4 | 6.61 | 7.46 | 2.82 | 2573 2731 1679 |
| 1040.4 | 6.67 | 7.52 | 2.82 | 2687 2852 1748 |
| 1080.4 | 6.72 | 7.57 | 2.83 | 2801 2973 1818 |
| 1120.4 | 6.76 | 7.62 | 2.84 | 2914 3093 1887 |
| 1160.4 | 6.80 | 7.66 | 2.84 | 3027 3212 1956 |
| 1200.4 | 6.84 | 7.70 | 2.85 | 3139 3331 2025 |
| 1240.4 | 6.87 | 7.74 | 2.85 | 3251 3450 2094 |
| 1280.4 | 6.90 | 7.77 | 2.85 | 3362 3568 2163 |
| 1320.4 | 6.92 | 7.79 | 2.86 | 3474 3686 2232 |
| 1360.4 | 6.94 | 7.82 | 2.86 | 3585 3804 2300 |
| 1400.4 | 6.96 | 7.84 | 2.86 | 3696 3922 2369 |
| 1440.4 | 6.98 | 7.86 | 2.86 | 3806 4039 2438 |
| 1480.4 | 7.00 | 7.88 | 2.87 | 3917 4157 2506 |
| 1520.4 | 7.02 | 7.90 | 2.87 | 4027 4274 2575 |
| 1560.4 | 7.03 | 7.92 | 2.87 | 4137 4391 2643 |
| 1600.4 | 7.04 | 7.93 | 2.87 | 4247 4508 2712 |
| 1640.4 | 7.06 | 7.95 | 2.87 | 4357 4624 2780 |
| 1680.4 | 7.07 | 7.96 | 2.87 | 4467 4741 2849 |
| 1720.4 | 7.08 | 7.97 | 2.88 | 4577 4858 2917 |
| 1760.4 | 7.09 | 7.98 | 2.88 | 4686 4974 2986 |
| 1800.4 | 7.10 | 7.99 | 2.88 | 4796 5090 3054 |
| 1840.4 | 7.10 | 8.00 | 2.88 | 4905 5207 3122 |
| 1880.4 | 7.11 | 8.01 | 2.88 | 5015 5323 3191 |
| 1920.4 | 7.12 | 8.02 | 2.88 | 5124 5439 3259 |
| 1960.4 | 7.13 | 8.03 | 2.88 | 5233 5555 3327 |
| 2000.4 | 7.13 | 8.04 | 2.88 | 5343 5671 3396 |
| 2040.4 | 7.14 | 8.04 | 2.88 | 5452 5787 3464 |
| 2080.4 | 7.14 | 8.05 | 2.88 | 5561 5903 3532 |
| 2120.4 | 7.15 | 8.06 | 2.88 | 5670 6019 3601 |
| 2160.4 | 7.16 | 8.06 | 2.88 | 5779 6135 3669 |
| 2200.4 | 7.16 | 8.07 | 2.88 | 5888 6250 3737 |
| 2240.4 | 7.16 | 8.07 | 2.89 | 5997 6366 3806 |
| 2280.4 | 7.17 | 8.08 | 2.89 | 6106 6482 3874 |
| 2320.4 | 7.17 | 8.08 | 2.89 | 6215 6597 3943 |
| 2360.4 | 7.18 | 8.09 | 2.89 | 6324 6713 4012 |
| 2400.4 | 7.18 | 8.09 | 2.85 | 6432 6828 4053 |
| 2440.4 | 7.18 | 8.10 | 2.88 | 6541 6944 4145 |
| 2480.4 | 7.19 | 8.10 | 2.89 | 6650 7059 4214 |
| 2520.4 | 7.19 | 8.10 | 2.89 | 6759 7175 4282 |
| 2560.4 | 7.19 | 8.11 | 2.89 | 6867 7290 4351 |
| 2600.4 | 7.20 | 8.11 | 2.89 | 6976 7406 4419 |
| 2640.4 | 7.20 | 8.11 | 2.89 | 7085 7521 4487 |
| 2680.4 | 7.20 | 8.12 | 2.89 | 7193 7637 4556 |
| 2720.4 | 7.20 | 8.12 | 2.89 | 7302 7752 4624 |
| 2760.4 | 7.21 | 8.12 | 2.89 | 7410 7867 4692 |
| 2800.4 | 7.21 | 8.13 | 2.89 | 7519 7983 4760 |
| 2840.4 | 7.21 | 8.13 | 2.89 | 7627 8098 4828 |
| 2880.4 | 7.21 | 8.13 | 2.89 | 7736 8213 4897 |
| 2920.4 | 7.22 | 8.13 | 2.89 | 7845 8328 4965 |
| 2960.4 | 7.22 | 8.14 | 2.89 | 7953 8444 5033 |
| 3000.4 | 7.22 | 8.14 | 2.89 | 8061 8559 5101 |

Where some of the whole tensor's principal values are negative and others positive the crystal is hyperbolic, and guides light on cones. These are the ranges over which the number of negative values stays the same, leaving out those narrower than 3 cm⁻¹:

| From (cm⁻¹) | To (cm⁻¹) | Signs |
| --- | --- | --- |
| 52 | 56 | one principal value negative |
| 61 | 74 | one principal value negative |
| 77 | 91 | one principal value negative |
| 101 | 107 | two negative |
| 109 | 123 | two negative |
| 124 | 137 | two negative |
| 138 | 141 | one principal value negative |
| 147 | 152 | one principal value negative |
| 306 | 315 | one principal value negative |
| 326 | 381 | one principal value negative |
| 381 | 399 | two negative |
| 400 | 404 | one principal value negative |
| 406 | 415 | one principal value negative |
| 415 | 418 | two negative |
| 419 | 430 | one principal value negative |
| 430 | 439 | two negative |
| 440 | 447 | one principal value negative |
| 454 | 469 | one principal value negative |
| 494 | 504 | one principal value negative |
| 526 | 534 | one principal value negative |

A flat face binds a surface polariton near where ε rises through −1, and a small sphere resonates where it rises through −2. Taking each axis as if it were isotropic, and leaving out crossings that lie within 1 cm⁻¹ of a mode with strength along that axis:

| Axis | ε = −1 (cm⁻¹) | ε = −2 (cm⁻¹) |
| --- | --- | --- |
| x | 139, 151, 444, 463 | 137, 150, 440, 460 |
| y | 74, 91, 135, 165, 315, 393, 418, 437 | 74, 91, 132, 315, 387, 417, 435 |
| z | 502, 531 | 500, 530 |

With a break of under 0.5 cm⁻¹ taken as none, the widest band in which ε is under −1 is 381.0–443.9 cm⁻¹ along x, 325.2–393.2 cm⁻¹ along y and 493.8–501.6 cm⁻¹ along z. Such a band can end within 1 cm⁻¹ of a mode, and so at a crossing that the table leaves out.

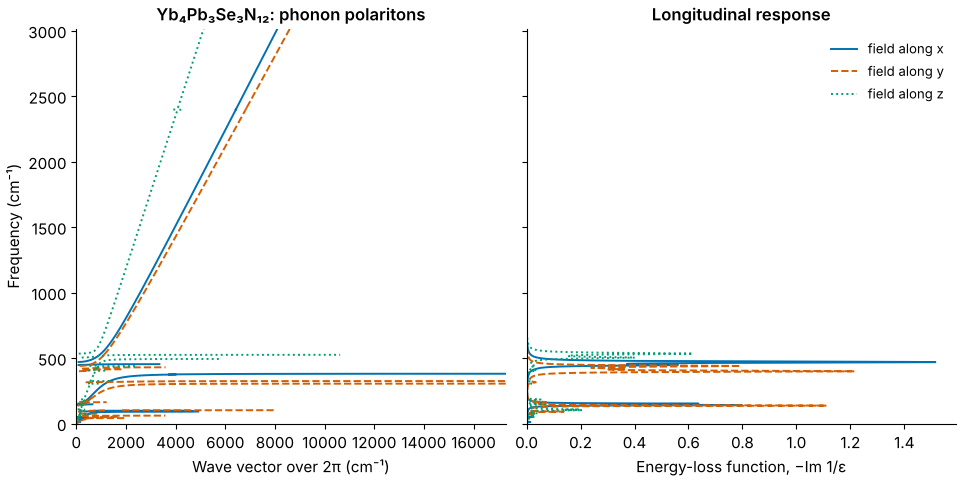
Left: the dispersion of light in polymorph S26 of Yb4Pb3Se3N12, without damping, for a field along each Cartesian axis. No wave travels where a curve is missing. Right: the energy-loss function with the assumed widths, which peaks at the longitudinal frequencies.

The widest ranges over which it is hyperbolic without a break, on a grid with steps of 0.50 cm⁻¹, are 326–439, 124–141 and 454–469 cm⁻¹.

## Powder patterns and thermal motion of polymorph S26

DFT here is VASP in r²SCAN+rVV10.

The phonons here are calculated in the learned interatomic potential that was used for the structure search.

A powder pattern is how a laboratory would recognise the phase. The lines' places follow from the cell by Bragg's law, λ = 2d sin θ, and their strengths from the structure factor F = Σ f·exp(−2π² g·U·g)·exp(2πi g·r), summed over the atoms. Here g is the reciprocal vector of length 1/d, r an atom's place, U its tensor of mean square displacements, and f its scattering strength. For X-rays f starts at the atomic number and falls with sin θ/λ, and for neutrons it's a fixed length, which doesn't grow with the atomic number. Both come from standard tables for neutral, natural atoms. The wavelength is set to λ = 1.5406 Å (copper Kα₁) throughout.

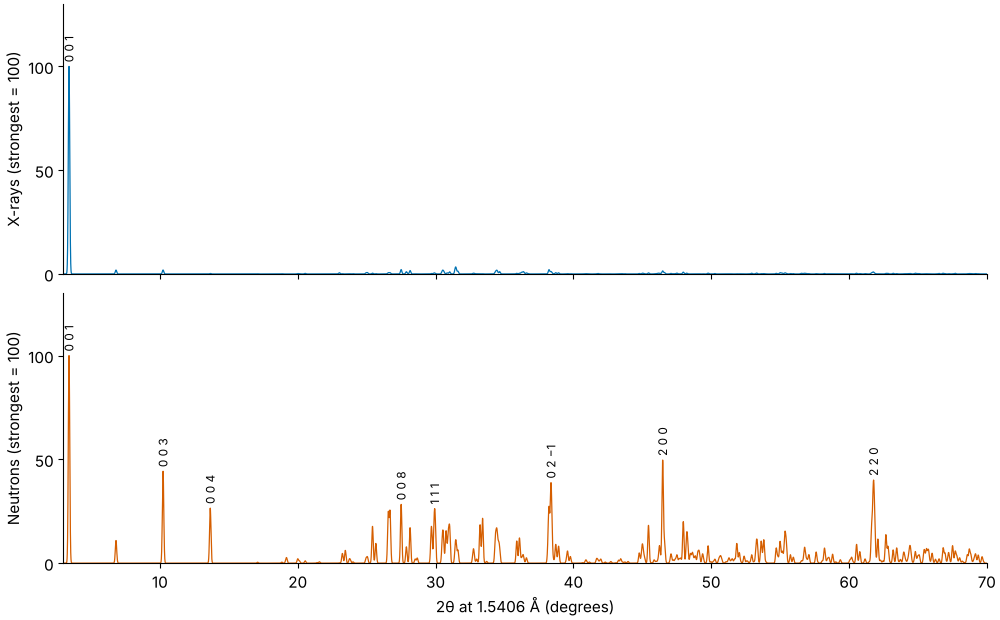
The calculated powder pattern of S26, for X-rays (top) and neutrons (bottom). Lines are given a full width of 0.12°, and some strong peaks are labelled, in the conventional cell of S26, by the reflection that adds the most at their top.

### Polymorph S26

DFT's static cell, in P1, has a = 3.904, b = 4.705 and c = 25.923 Å, with α = 90.5°, β = 90.3° and γ = 90.1°. No thermal expansion could be calculated for it, so that cell is used, and a warm sample's lines would shift.

Its harmonic phonons in the learned potential aren't all real as interpolated, so no thermal factors are applied, and the lines at high angles are too strong.

#### The strongest X-ray line, worked through

For 0 0 1, d = 25.9218 Å, so 2θ = 3.41° and sin θ/λ = 0.0193 per Å. Each element's sum is over its atoms in the calculated cell of 22, and holds their phases.

| Element | f (electrons) | Sum, real part | Imaginary part |
| --- | --- | --- | --- |
| N | 6.96 | −3.712 | 0.114 |
| Se | 33.88 | 1.214 | 0.060 |
| Yb | 69.77 | 2.836 | −0.027 |
| Pb | 81.77 | 1.148 | 0.018 |

Adding f times each sum gives |F| = 307.0 electrons. The line's strength is |F|² times the number of equivalent reflections, 2, times the Lorentz and polarisation factor (1 + cos²2θ)/(sin²θ·cos θ) = 2261.9. Neutrons have the same form without the factor 1 + cos²2θ.

#### Lines

From 2θ = 3.1° to 70°, 229 distinct reflections reach 1% of the strongest for X-rays or for neutrons. These are the 150 strongest. Reflections that overlap are listed apart.

| h k l | d (Å) | 2θ (°) | Equivalents | X-ray F (electrons) | X-ray strength (strongest = 100) | Neutron F (fm) | Neutron strength (strongest = 100) |
| --- | --- | --- | --- | --- | --- | --- | --- |
| 0 0 1 | 25.9218 | 3.41 | 2 | 307.0 | 100.0 | 21.0 | 100.0 |
| 0 0 2 | 12.9609 | 6.81 | 2 | 84.0 | 1.9 | 13.9 | 10.9 |
| 0 0 3 | 8.6406 | 10.23 | 2 | 127.5 | 1.9 | 41.9 | 44.3 |
| 0 0 4 | 6.4805 | 13.65 | 2 | 62.1 | 0.3 | 43.1 | 26.5 |
| 0 1 1 | 4.6212 | 19.19 | 2 | 27.9 | 0.0 | 18.2 | 2.4 |
| 0 1 −4 | 3.8243 | 23.24 | 2 | 71.3 | 0.1 | 30.5 | 4.7 |
| 0 1 4 | 3.7901 | 23.45 | 2 | 24.0 | 0.0 | 35.3 | 6.2 |
| 1 0 −3 | 3.5651 | 24.96 | 2 | 160.9 | 0.5 | 22.2 | 2.2 |
| 1 0 3 | 3.5508 | 25.06 | 2 | 178.3 | 0.6 | 25.4 | 2.8 |
| 0 1 −5 | 3.5004 | 25.43 | 2 | 150.6 | 0.4 | 64.7 | 17.7 |
| 0 1 5 | 3.4676 | 25.67 | 2 | 94.3 | 0.2 | 47.8 | 9.5 |
| 1 0 −4 | 3.3521 | 26.57 | 2 | 191.4 | 0.6 | 78.2 | 23.8 |
| 1 0 4 | 3.3364 | 26.70 | 2 | 190.4 | 0.6 | 79.6 | 24.4 |
| 0 0 8 | 3.2402 | 27.51 | 2 | 371.0 | 2.1 | 88.2 | 28.3 |
| 0 1 −6 | 3.1971 | 27.88 | 2 | 269.7 | 1.1 | 47.1 | 7.9 |
| 0 1 6 | 3.1672 | 28.15 | 2 | 335.8 | 1.6 | 70.1 | 17.1 |
| 1 0 5 | 3.1108 | 28.67 | 2 | 43.0 | 0.0 | 27.1 | 2.5 |
| 1 −1 0 | 3.0067 | 29.69 | 2 | 114.7 | 0.2 | 63.5 | 12.7 |
| 1 1 0 | 3.0020 | 29.74 | 2 | 92.6 | 0.1 | 46.6 | 6.8 |
| −1 1 1 | 2.9861 | 29.90 | 2 | 112.3 | 0.2 | 63.8 | 12.7 |
| 1 1 −1 | 2.9856 | 29.90 | 2 | 110.9 | 0.2 | 33.8 | 3.5 |
| 1 1 1 | 2.9787 | 29.97 | 2 | 125.6 | 0.2 | 75.3 | 17.5 |
| 1 1 −2 | 2.9311 | 30.47 | 2 | 166.4 | 0.3 | 26.7 | 2.1 |
| 1 −1 2 | 2.9302 | 30.48 | 2 | 185.9 | 0.4 | 32.4 | 3.2 |
| −1 1 2 | 2.9277 | 30.51 | 2 | 218.2 | 0.6 | 37.6 | 4.2 |
| 0 1 −7 | 2.9232 | 30.56 | 2 | 254.6 | 0.8 | 56.8 | 9.6 |
| 1 0 −6 | 2.9044 | 30.76 | 2 | 51.6 | 0.0 | 71.1 | 14.9 |
| 0 1 7 | 2.8965 | 30.85 | 2 | 200.7 | 0.5 | 28.8 | 2.4 |
| 1 0 6 | 2.8890 | 30.93 | 2 | 68.4 | 0.1 | 66.0 | 12.7 |
| 0 0 9 | 2.8802 | 31.02 | 2 | 292.6 | 1.0 | 74.3 | 16.0 |
| 1 1 −3 | 2.8447 | 31.42 | 2 | 345.3 | 1.4 | 39.2 | 4.3 |
| 1 −1 3 | 2.8414 | 31.46 | 2 | 328.4 | 1.2 | 34.0 | 3.3 |
| −1 1 3 | 2.8380 | 31.50 | 2 | 356.0 | 1.4 | 46.6 | 6.1 |
| 1 1 3 | 2.8269 | 31.62 | 2 | 335.6 | 1.3 | 46.6 | 6.1 |
| 1 1 −4 | 2.7345 | 32.72 | 2 | 149.6 | 0.2 | 40.3 | 4.3 |
| 1 −1 4 | 2.7295 | 32.78 | 2 | 116.4 | 0.1 | 39.3 | 4.0 |
| 1 0 −7 | 2.6940 | 33.23 | 2 | 89.6 | 0.1 | 85.1 | 18.5 |
| 1 0 7 | 2.6797 | 33.41 | 2 | 87.5 | 0.1 | 90.7 | 20.8 |
| 1 1 −5 | 2.6094 | 34.34 | 2 | 310.0 | 0.9 | 67.2 | 10.8 |
| 1 −1 5 | 2.6031 | 34.42 | 2 | 340.6 | 1.1 | 65.1 | 10.1 |
| −1 1 5 | 2.5988 | 34.48 | 2 | 318.8 | 1.0 | 58.2 | 8.1 |
| 0 0 10 | 2.5922 | 34.57 | 2 | 82.1 | 0.1 | 55.1 | 7.2 |
| 1 1 5 | 2.5866 | 34.65 | 2 | 342.2 | 1.1 | 48.2 | 5.5 |
| 1 0 −8 | 2.5000 | 35.89 | 2 | 185.2 | 0.3 | 69.5 | 10.7 |
| 1 0 8 | 2.4869 | 36.09 | 2 | 199.5 | 0.3 | 74.4 | 12.1 |
| 1 −1 6 | 2.4701 | 36.34 | 2 | 279.5 | 0.7 | 38.7 | 3.2 |
| 1 1 6 | 2.4537 | 36.59 | 2 | 245.4 | 0.5 | 34.7 | 2.6 |
| 0 0 11 | 2.3565 | 38.16 | 2 | 59.6 | 0.0 | 53.5 | 5.7 |
| 0 2 0 | 2.3522 | 38.23 | 2 | 519.7 | 2.0 | 110.8 | 24.2 |
| 0 2 −1 | 2.3446 | 38.36 | 2 | 340.2 | 0.9 | 118.5 | 27.5 |
| 1 1 −7 | 2.3436 | 38.38 | 2 | 91.2 | 0.1 | 35.5 | 2.5 |
| 0 2 1 | 2.3406 | 38.43 | 2 | 256.9 | 0.5 | 90.9 | 16.1 |
| 1 0 −9 | 2.3237 | 38.72 | 2 | 273.6 | 0.5 | 67.7 | 8.8 |
| 1 0 9 | 2.3119 | 38.93 | 2 | 256.5 | 0.5 | 60.0 | 6.9 |
| 0 2 −3 | 2.2751 | 39.58 | 2 | 132.0 | 0.1 | 54.2 | 5.5 |
| 0 2 3 | 2.2642 | 39.78 | 2 | 83.3 | 0.0 | 41.2 | 3.1 |
| 1 0 −11 | 2.0223 | 44.78 | 2 | 206.0 | 0.2 | 57.3 | 4.9 |
| 1 0 11 | 2.0128 | 45.00 | 2 | 238.3 | 0.3 | 63.8 | 6.0 |
| 0 0 13 | 1.9940 | 45.45 | 2 | 305.2 | 0.5 | 103.9 | 15.7 |
| −1 1 10 | 1.9614 | 46.25 | 2 | 171.3 | 0.1 | 69.5 | 6.8 |
| 1 1 10 | 1.9522 | 46.48 | 2 | 163.4 | 0.1 | 68.7 | 6.6 |
| 2 0 0 | 1.9521 | 46.48 | 2 | 516.3 | 1.3 | 174.2 | 42.4 |
| 2 0 −1 | 1.9474 | 46.60 | 2 | 305.9 | 0.4 | 69.9 | 6.8 |
| 2 0 1 | 1.9458 | 46.64 | 2 | 215.5 | 0.2 | 49.8 | 3.4 |
| 1 −2 4 | 1.9281 | 47.09 | 2 | 146.5 | 0.1 | 39.6 | 2.1 |
| 0 2 −8 | 1.9121 | 47.51 | 2 | 291.4 | 0.4 | 54.1 | 3.9 |
| 2 0 3 | 1.9020 | 47.78 | 2 | 92.2 | 0.0 | 41.6 | 2.3 |
| 0 2 8 | 1.8950 | 47.97 | 2 | 333.9 | 0.5 | 85.5 | 9.7 |
| 1 0 −12 | 1.8944 | 47.98 | 2 | 290.3 | 0.4 | 89.6 | 10.6 |
| 1 0 12 | 1.8859 | 48.22 | 2 | 288.8 | 0.4 | 91.5 | 11.0 |
| 1 2 −5 | 1.8837 | 48.27 | 2 | 64.8 | 0.0 | 59.7 | 4.7 |
| 1 −2 5 | 1.8825 | 48.31 | 2 | 66.0 | 0.0 | 54.8 | 3.9 |
| −1 2 5 | 1.8757 | 48.49 | 2 | 67.2 | 0.0 | 58.3 | 4.4 |
| 1 2 5 | 1.8700 | 48.65 | 2 | 65.3 | 0.0 | 54.0 | 3.8 |
| 1 1 −11 | 1.8628 | 48.85 | 2 | 89.1 | 0.0 | 50.6 | 3.3 |
| 1 −1 11 | 1.8565 | 49.03 | 2 | 102.3 | 0.0 | 60.4 | 4.7 |
| −1 1 11 | 1.8530 | 49.13 | 2 | 126.9 | 0.1 | 62.6 | 5.0 |
| 1 1 11 | 1.8446 | 49.37 | 2 | 124.3 | 0.1 | 55.1 | 3.8 |
| 0 2 −9 | 1.8303 | 49.78 | 2 | 275.4 | 0.3 | 75.4 | 7.1 |
| 1 0 −13 | 1.7796 | 51.30 | 2 | 129.5 | 0.1 | 44.7 | 2.4 |
| 1 1 −12 | 1.7619 | 51.85 | 2 | 155.8 | 0.1 | 80.5 | 7.5 |
| 1 2 7 | 1.7609 | 51.88 | 2 | 70.8 | 0.0 | 43.9 | 2.2 |
| 1 −1 12 | 1.7559 | 52.04 | 2 | 131.7 | 0.1 | 65.8 | 5.0 |
| 1 1 12 | 1.7450 | 52.39 | 2 | 118.2 | 0.1 | 54.3 | 3.4 |
| 0 0 15 | 1.7281 | 52.94 | 2 | 170.0 | 0.1 | 58.7 | 3.9 |
| 1 2 −8 | 1.7185 | 53.26 | 2 | 161.2 | 0.1 | 82.8 | 7.6 |
| 1 −2 8 | 1.7160 | 53.35 | 2 | 172.3 | 0.1 | 87.0 | 8.4 |
| −1 2 8 | 1.7078 | 53.62 | 2 | 177.8 | 0.1 | 91.1 | 9.1 |
| 1 2 8 | 1.7019 | 53.82 | 2 | 184.8 | 0.1 | 94.6 | 9.8 |
| 2 0 −8 | 1.6761 | 54.72 | 2 | 291.1 | 0.3 | 80.5 | 6.9 |
| 0 2 −11 | 1.6727 | 54.84 | 2 | 101.2 | 0.0 | 51.6 | 2.8 |
| 1 1 −13 | 1.6688 | 54.98 | 2 | 111.8 | 0.0 | 48.0 | 2.4 |
| 2 0 8 | 1.6682 | 55.00 | 2 | 313.9 | 0.3 | 82.9 | 7.3 |
| −2 1 6 | 1.6655 | 55.10 | 2 | 264.3 | 0.2 | 45.4 | 2.2 |
| 1 −1 13 | 1.6632 | 55.18 | 2 | 130.7 | 0.1 | 62.8 | 4.2 |
| 1 2 −9 | 1.6586 | 55.35 | 2 | 258.8 | 0.2 | 99.6 | 10.4 |
| 2 1 6 | 1.6581 | 55.36 | 2 | 274.3 | 0.2 | 45.3 | 2.1 |
| 1 −2 9 | 1.6559 | 55.44 | 2 | 246.6 | 0.2 | 92.3 | 8.9 |
| −1 2 9 | 1.6476 | 55.75 | 2 | 239.1 | 0.2 | 62.7 | 4.1 |
| 1 2 9 | 1.6418 | 55.96 | 2 | 222.6 | 0.2 | 52.8 | 2.9 |
| 2 0 −9 | 1.6200 | 56.78 | 2 | 266.4 | 0.2 | 74.0 | 5.5 |
| 2 0 9 | 1.6119 | 57.09 | 2 | 215.7 | 0.1 | 63.7 | 4.0 |
| 0 2 −12 | 1.5986 | 57.62 | 2 | 180.1 | 0.1 | 69.1 | 4.7 |
| 0 2 12 | 1.5836 | 58.21 | 2 | 228.0 | 0.2 | 67.0 | 4.3 |
| 1 1 −14 | 1.5831 | 58.23 | 2 | 145.4 | 0.1 | 49.0 | 2.3 |
| −1 1 14 | 1.5752 | 58.55 | 2 | 134.7 | 0.1 | 50.3 | 2.4 |
| 1 1 14 | 1.5688 | 58.81 | 2 | 128.9 | 0.0 | 58.7 | 3.3 |
| −1 2 11 | 1.5280 | 60.55 | 2 | 194.9 | 0.1 | 72.6 | 4.8 |
| 1 2 11 | 1.5226 | 60.78 | 2 | 220.7 | 0.1 | 77.4 | 5.4 |
| 2 −2 0 | 1.5034 | 61.65 | 2 | 454.5 | 0.5 | 134.5 | 16.0 |
| 2 −2 1 | 1.5010 | 61.75 | 2 | 241.1 | 0.1 | 90.7 | 7.3 |
| 2 2 0 | 1.5010 | 61.75 | 2 | 443.2 | 0.5 | 128.3 | 14.5 |
| −2 2 1 | 1.5007 | 61.77 | 2 | 251.7 | 0.2 | 86.4 | 6.6 |
| 2 2 −1 | 1.4994 | 61.83 | 2 | 320.3 | 0.3 | 112.7 | 11.2 |
| 1 0 −16 | 1.4992 | 61.83 | 2 | 96.3 | 0.0 | 109.0 | 10.5 |
| 2 2 1 | 1.4976 | 61.91 | 2 | 169.5 | 0.1 | 68.8 | 4.2 |
| 1 0 16 | 1.4936 | 62.09 | 2 | 99.1 | 0.0 | 110.0 | 10.6 |
| 2 −2 3 | 1.4816 | 62.65 | 2 | 108.4 | 0.0 | 61.8 | 3.3 |
| 2 2 −3 | 1.4814 | 62.66 | 2 | 116.2 | 0.0 | 59.9 | 3.1 |
| 1 2 −12 | 1.4809 | 62.69 | 2 | 266.6 | 0.2 | 84.1 | 6.1 |
| 1 −2 12 | 1.4779 | 62.83 | 2 | 267.5 | 0.2 | 92.7 | 7.4 |
| −1 2 12 | 1.4700 | 63.20 | 2 | 253.1 | 0.2 | 81.1 | 5.6 |
| 1 2 12 | 1.4649 | 63.45 | 2 | 251.8 | 0.2 | 80.0 | 5.4 |
| −2 2 4 | 1.4639 | 63.50 | 2 | 53.6 | 0.0 | 53.4 | 2.4 |
| 0 1 −17 | 1.4546 | 63.95 | 2 | 108.4 | 0.0 | 62.3 | 3.3 |
| 2 2 −5 | 1.4457 | 64.39 | 2 | 42.8 | 0.0 | 61.9 | 3.2 |
| 2 −2 5 | 1.4446 | 64.45 | 2 | 24.4 | 0.0 | 57.2 | 2.7 |
| 2 0 12 | 1.4445 | 64.45 | 2 | 204.9 | 0.1 | 52.6 | 2.3 |
| 2 2 5 | 1.4379 | 64.78 | 2 | 32.9 | 0.0 | 51.0 | 2.1 |
| 1 3 3 | 1.4317 | 65.10 | 2 | 271.3 | 0.2 | 54.2 | 2.4 |
| 1 2 −13 | 1.4245 | 65.47 | 2 | 130.3 | 0.0 | 78.7 | 5.0 |
| 1 −2 13 | 1.4216 | 65.62 | 2 | 115.6 | 0.0 | 69.3 | 3.9 |
| −2 2 6 | 1.4190 | 65.75 | 2 | 93.1 | 0.0 | 73.0 | 4.3 |
| −1 2 13 | 1.4140 | 66.02 | 2 | 116.7 | 0.0 | 57.4 | 2.6 |
| 2 2 6 | 1.4134 | 66.05 | 2 | 79.3 | 0.0 | 53.7 | 2.3 |
| 2 0 −13 | 1.3987 | 66.84 | 2 | 270.7 | 0.2 | 88.6 | 6.2 |
| 1 3 5 | 1.3964 | 66.96 | 2 | 286.6 | 0.2 | 63.4 | 3.2 |
| 2 0 13 | 1.3912 | 67.24 | 2 | 234.2 | 0.1 | 67.4 | 3.6 |
| 0 2 15 | 1.3864 | 67.50 | 2 | 153.8 | 0.0 | 71.1 | 3.9 |
| 2 2 7 | 1.3862 | 67.52 | 2 | 119.9 | 0.0 | 68.2 | 3.6 |
| 1 3 −6 | 1.3828 | 67.70 | 2 | 267.4 | 0.1 | 63.8 | 3.2 |
| 1 −3 6 | 1.3826 | 67.72 | 2 | 256.2 | 0.1 | 53.8 | 2.2 |
| 0 1 −18 | 1.3807 | 67.82 | 2 | 9.0 | 0.0 | 65.3 | 3.3 |
| −1 3 6 | 1.3769 | 68.03 | 2 | 199.2 | 0.1 | 54.2 | 2.3 |
| 2 2 −8 | 1.3673 | 68.58 | 2 | 245.3 | 0.1 | 71.5 | 3.9 |
| 2 −2 8 | 1.3647 | 68.73 | 2 | 276.3 | 0.2 | 87.6 | 5.8 |
| −2 2 8 | 1.3627 | 68.84 | 2 | 278.7 | 0.2 | 71.4 | 3.9 |
| 2 2 8 | 1.3567 | 69.19 | 2 | 293.0 | 0.2 | 72.0 | 3.9 |
| 1 0 −18 | 1.3535 | 69.38 | 2 | 136.0 | 0.0 | 68.4 | 3.5 |
| 1 0 18 | 1.3488 | 69.65 | 2 | 106.1 | 0.0 | 56.7 | 2.4 |

### Limits

Texture, absorption, anomalous scattering and diffuse scattering are left out. No thermal factors or expansion could be calculated for S26, since too many of its interpolated phonons in the learned potential are imaginary. The neutron pattern is the nuclei's alone, with no magnetic lines.

DFT did not finish relaxing S26, so its peaks' angles, and their shifts in the learned potential's cell, are for a cell that isn't at DFT's minimum.

Relaxed in the learned potential, S26 has the same structure as S42, with no atom over 0.01 Å from its counterpart. So the thermal motion and expansion here are that one structure's, and can't tell those polymorphs apart.

## Optical properties of Yb4Pb3Se3N12 in polymorph S26

It is one ordered structure, in space group P1.

#### Set-up

The cell has 22 atoms, and these vectors in Å, which fix the axes x, y and z and all fractional coordinates: a₁ = (3.9043, -0.0019, 0.0055); a₂ = (-0.0050, 4.7046, -0.0166); a₃ = (-0.1747, -0.1533, 25.9223). The ground state is that of r²SCAN+rVV10 in VASP, at 600 eV on a 9×7×2 mesh, with 222 valence electrons. A Hubbard U − J of 5.5 eV on the f shell of Yb is added, as calculated in VASP for this composition, chosen within the range tried to match HSE06's moment, and the structure is kept as it was relaxed, without a U and with the relaxation's own spins. That relaxation ended with no gap. The spins are in the lowest collinear order that was found for a cell of 22 atoms, with opposed sublattices.

```
       N       E                     dE             d eps       ncg     rms          rms(c)
DAV:   1    -0.468559728200E+03   -0.46856E+03   -0.98525E-05 64065   0.576E-02    0.101E-01
DAV:   2    -0.468559728642E+03   -0.44185E-06   -0.72766E-06 40470   0.202E-02    0.928E-02
DAV:   3    -0.468559728778E+03   -0.13534E-06   -0.24836E-06 32565   0.414E-02    0.505E-02
DAV:   4    -0.468559729439E+03   -0.66161E-06   -0.14849E-06 31080   0.305E-02    0.290E-02
DAV:   5    -0.468559728963E+03    0.47620E-06   -0.21436E-06 30720   0.318E-02
   1 F= -.46855973E+03 E0= -.46855860E+03  d E =-.226076E-02  mag=     0.0037
```

Its density was then held while many empty bands were found on other meshes. ε₂ is the sum of the squared dipoles of all the vertical transitions at each energy, broadened by Gaussians of 0.1 eV, since tetrahedra need too much memory in so large a cell. This treats electrons and holes as independent, so it has no excitons, no local fields and no transitions that need a phonon. These are the optical run's main settings.

```
ENCUT = 600
NBANDS = 255
ISMEAR = 0
SIGMA = 0.1
ISPIN = 2
LDAU = True
LDAUL = -1 -1 3 -1
LDAUU = 0.0 0.0 5.5 0.0
METAGGA = R2SCAN
LUSE_VDW = True
BPARAM = 11.95
CPARAM = 0.0093
ICHARG = 11
LOPTICS = True
OMEGAMAX = 120
NEDOS = 12001
CSHIFT = 1e-06
```

#### Convergence

Both meshes are moved off Γ by half a step, along each axis that has more than one point. A point that lies right on a light band's edge gives that edge too much weight. Here the edge isn't at Γ, so the mesh whose least direct gap is nearer the true one may overshoot, and the other fall short.

On the 6×4×1 mesh VASP's real part begins with the static tensor:

```
  frequency dependent      REAL DIELECTRIC FUNCTION (independent particle, no local field effects) density-density
     E(ev)        X           Y           Z
    0.000000    7.980788    8.801326    5.598258
```

On the 8×6×1 mesh VASP's real part begins with the static tensor:

```
  frequency dependent      REAL DIELECTRIC FUNCTION (independent particle, no local field effects) density-density
     E(ev)        X           Y           Z
    0.000000    8.240699    9.115739    5.519140
```

| Mesh | Distinct points | Bands | Complete to (eV) | Least direct gap (eV) | ε₁(0) along x | Along y | Along z | Mean |
| --- | --- | --- | --- | --- | --- | --- | --- | --- |
| 6×4×1 | 12 | 270 | 23.9 | 0.778 | 7.975 | 8.794 | 5.593 | 7.454 |
| 8×6×1 | 24 | 300 | 27 | 0.652 | 8.153 | 9.071 | 5.508 | 7.577 |

A run is complete up to its top band's lowest level, measured from the valence top. VASP rounds the number of bands up to suit its processors, so two meshes can have unlike numbers. The finer mesh is the one used from here on. As a check, the static limit was also summed directly from the dipoles at the mesh's points, as ε = 1 + (8π e²/V) Σ w r²/ΔE, where r² is the squared dipole as a mean over x, y and z, with e² = 14.400 eV Å, V = 476.14 Å³ and w each point's weight with its spins. That gives 7.577, against 7.625 from VASP. Up to 21 eV, where both runs are complete, this sum is 7.291 on the coarser mesh and 7.394 on the finer. The table shows how this sum and the oscillator strengths build up with the transitions' energy.

| Up to (eV) | ε₁(0) so far | Electrons' worth of strength |
| --- | --- | --- |
| 1 | 1.120 | 0.02 |
| 2 | 1.701 | 0.54 |
| 3 | 3.250 | 3.98 |
| 4 | 4.598 | 9.54 |
| 5 | 5.377 | 14.89 |
| 6 | 5.829 | 19.60 |
| 7 | 6.149 | 24.21 |
| 8 | 6.399 | 29.09 |
| 10 | 6.822 | 40.99 |
| 12 | 7.098 | 52.00 |
| 14 | 7.233 | 59.70 |
| 16 | 7.292 | 64.27 |
| 18 | 7.338 | 68.82 |
| 20 | 7.377 | 73.72 |
| 22 | 7.408 | 78.36 |
| 24 | 7.430 | 82.41 |
| 26 | 7.447 | 85.99 |
| 28 | 7.464 | 90.32 |
| 30 | 7.484 | 95.99 |
| all | 7.577 | 136.71 |

A complete set of bands would give about the cell's 222 electrons, so 85 are missing, all in transitions above 27 eV. One electron's strength at the energy ΔE adds (4π e² ħ²/mV)/ΔE² = 2.90 eV²/ΔE² to the static permittivity. So the permittivity here is too low, by at most 85 × 2.90/27² = 0.34, and by less as far as those transitions lie higher.

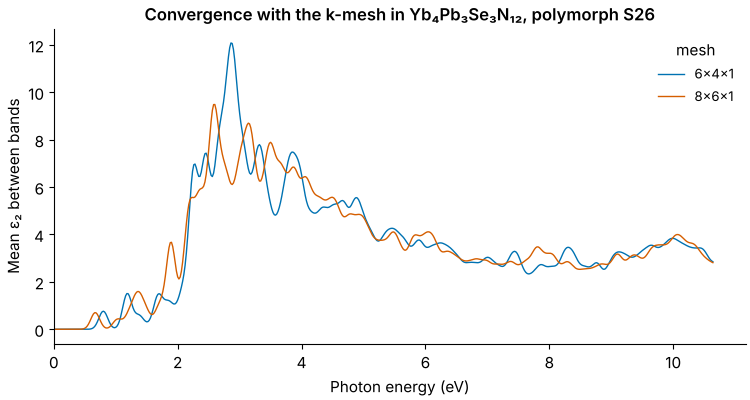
The mean ε₂ of transitions between bands on each k-mesh, as calculated, with no shift and no further smoothing.

#### The gap

The band edges were sought on the finer mesh and in a further run at the held density, at Γ and at the point of that mesh's least direct gap. These are VASP's levels in eV round the gap, where the edges and the least direct gap lie.

```
 spin component 2
 k-point    17 :       0.0625    0.4167    0.0000
  band No.  band energies     occupation
    110       1.7457      1.00000
    111       2.5480      0.97861
    112       3.5266      0.00000
    113       3.8987      0.00000
 spin component 1
 k-point     1 :      -0.4375    0.0833    0.0000
  band No.  band energies     occupation
    110       1.7618      1.00000
    111       2.1728      1.00000
    112       2.8251      0.00000
    113       3.1916      0.00000
```

So r²SCAN+rVV10+U has the valence top at (0.062, 0.417, 0), spin 2 and the conduction bottom at (-0.438, 0.083, 0), spin 1, and its gap is 2.8251 − 2.5480 = 0.277 eV. The least direct gap is 0.652 eV, at (-0.438, 0.083, 0), spin 1.

A semilocal functional tends to make gaps too narrow, so the levels were calculated again in the hybrid HSE06, with no U. A gap needs fewer k-points than a spectrum does. It was run at 500 eV on a 4×3×1 mesh, with the points of those edges added at no weight where the mesh lacks them. r²SCAN+U was run first with the same settings and no rVV10, to give the starting orbitals and a gap to compare with.

```
 spin component 1
 k-point     1 :       0.0000    0.0000    0.0000
  band No.  band energies     occupation
    110       1.9364      1.00000
    111       2.5998      0.98888
    112       3.5307      0.00000
    113       4.1362      0.00000
 k-point     2 :       0.2500    0.0000    0.0000
  band No.  band energies     occupation
    110       2.1263      1.00000
    111       2.2692      1.00000
    112       3.4759      0.00000
    113       4.0992      0.00000
 k-point     3 :       0.5000    0.0000    0.0000
  band No.  band energies     occupation
    110       1.9518      1.00000
    111       2.1324      1.00000
    112       2.7052      0.00366
    113       2.8443      0.00000
 k-point     4 :       0.0000    0.3333    0.0000
  band No.  band energies     occupation
    110       1.8527      1.00000
    111       2.0371      1.00000
    112       3.4597      0.00000
    113       4.1105      0.00000
 k-point     5 :       0.2500    0.3333    0.0000
  band No.  band energies     occupation
    110       1.5938      1.00000
    111       1.9313      1.00000
    112       3.4392      0.00000
    113       4.2761      0.00000
 k-point     6 :       0.5000    0.3333    0.0000
  band No.  band energies     occupation
    110       1.4112      1.00000
    111       2.2204      1.00000
    112       3.4159      0.00000
    113       4.5218      0.00000
 k-point     7 :      -0.2500    0.3333    0.0000
  band No.  band energies     occupation
    110       1.5935      1.00000
    111       1.9358      1.00000
    112       3.4208      0.00000
    113       4.2013      0.00000
 k-point     8 :       0.0625    0.4167    0.0000
  band No.  band energies     occupation
    110       1.7881      1.00000
    111       2.6303      0.80226
    112       3.4401      0.00000
    113       3.9822      0.00000
 k-point     9 :      -0.4375    0.0833    0.0000
  band No.  band energies     occupation
    110       1.8328      1.00000
    111       2.2287      1.00000
    112       2.8435      0.00000
    113       3.2295      0.00000
 spin component 2
 k-point     1 :       0.0000    0.0000    0.0000
  band No.  band energies     occupation
    110       1.9203      1.00000
    111       2.5567      0.99999
    112       3.5986      0.00000
    113       4.1365      0.00000
 k-point     2 :       0.2500    0.0000    0.0000
  band No.  band energies     occupation
    110       2.1551      1.00000
    111       2.2250      1.00000
    112       3.5842      0.00000
    113       4.1004      0.00000
 k-point     3 :       0.5000    0.0000    0.0000
  band No.  band energies     occupation
    110       1.9605      1.00000
    111       2.1258      1.00000
    112       2.6999      0.00747
    113       2.8382      0.00000
 k-point     4 :       0.0000    0.3333    0.0000
  band No.  band energies     occupation
    110       1.8412      1.00000
    111       2.0343      1.00000
    112       3.5224      0.00000
    113       4.1370      0.00000
 k-point     5 :       0.2500    0.3333    0.0000
  band No.  band energies     occupation
    110       1.5895      1.00000
    111       1.9472      1.00000
    112       3.5240      0.00000
    113       4.2960      0.00000
 k-point     6 :       0.5000    0.3333    0.0000
  band No.  band energies     occupation
    110       1.4075      1.00000
    111       2.2168      1.00000
    112       3.5088      0.00000
    113       4.4399      0.00000
 k-point     7 :      -0.2500    0.3333    0.0000
  band No.  band energies     occupation
    110       1.5876      1.00000
    111       1.9483      1.00000
    112       3.5227      0.00000
    113       4.2247      0.00000
 k-point     8 :       0.0625    0.4167    0.0000
  band No.  band energies     occupation
    110       1.7911      1.00000
    111       2.6286      0.82387
    112       3.5035      0.00000
    113       3.9458      0.00000
 k-point     9 :      -0.4375    0.0833    0.0000
  band No.  band energies     occupation
    110       1.7961      1.00000
    111       2.2247      1.00000
    112       2.8396      0.00000
    113       3.2259      0.00000
```

Filled bands are counted from the number of electrons, so the lower half of each point's levels is filled. VASP prints other occupations for some, since it smears them, and points of no weight don't set its Fermi level.

Its gap is 2.6999 − 2.6303 = 0.070 eV, and its least direct gap among these few points 0.573 eV. The hybrid then took these settings and cycles.

```
ENCUT = 500
NBANDS = 128
ISPIN = 2
GGA = PE
LHFCALC = True
HFSCREEN = 0.20787
PRECFOCK = Fast
```

```
       N       E                     dE             d eps       ncg     rms          rms(c)
DAV:   1    -0.182230361326E+03   -0.18223E+03   -0.10997E+01  6752   0.376E+01    0.282E+01
DAV:   2    -0.182223268960E+03    0.70924E-02   -0.98139E-01  8256   0.814E+00    0.286E+01
DAV:   3    -0.182158330822E+03    0.64938E-01   -0.22425E-01  7984   0.364E+00    0.221E+01
DAV:   4    -0.182135592134E+03    0.22739E-01   -0.67849E-02  8048   0.210E+00    0.169E+01
DAV:   5    -0.182126775398E+03    0.88167E-02   -0.21149E-02  7760   0.119E+00    0.126E+01
DAV:   6    -0.182123656608E+03    0.31188E-02   -0.81674E-03  7344   0.734E-01    0.920E+00
DAV:   7    -0.182122283398E+03    0.13732E-02   -0.21983E-03  4784   0.472E-01    0.680E+00
DAV:   8    -0.182121629530E+03    0.65387E-03   -0.10826E-03  4352   0.324E-01    0.507E+00
DAV:   9    -0.182121305138E+03    0.32439E-03   -0.45764E-04  3280   0.255E-01    0.379E+00
DAV:  10    -0.182121136940E+03    0.16820E-03   -0.34417E-04  3168   0.206E-01
   1 F= -.18212114E+03 E0= -.18212114E+03  d E =-.511502E-24  mag=    -0.0000
```

These are its levels at every point that was run.

```
 spin component 1
 k-point     1 :       0.0000    0.0000    0.0000
  band No.  band energies     occupation
    110       1.5528      1.00000
    111       2.1394      1.00000
    112       3.7797      0.00000
    113       4.5489      0.00000
 k-point     2 :       0.2500    0.0000    0.0000
  band No.  band energies     occupation
    110       1.7117      1.00000
    111       1.9128      1.00000
    112       3.7064      0.00000
    113       4.2833      0.00000
 k-point     3 :       0.5000    0.0000    0.0000
  band No.  band energies     occupation
    110       1.6624      1.00000
    111       1.8187      1.00000
    112       2.7034      0.00000
    113       2.8972      0.00000
 k-point     4 :       0.0000    0.3333    0.0000
  band No.  band energies     occupation
    110       1.5196      1.00000
    111       1.8409      1.00000
    112       3.6777      0.00000
    113       4.2241      0.00000
 k-point     5 :       0.2500    0.3333    0.0000
  band No.  band energies     occupation
    110       1.2963      1.00000
    111       1.5518      1.00000
    112       3.6543      0.00000
    113       4.4213      0.00000
 k-point     6 :       0.5000    0.3333    0.0000
  band No.  band energies     occupation
    110       0.9179      1.00000
    111       1.8701      1.00000
    112       3.6238      0.00000
    113       4.7689      0.00000
 k-point     7 :      -0.2500    0.3333    0.0000
  band No.  band energies     occupation
    110       1.2880      1.00000
    111       1.5564      1.00000
    112       3.6270      0.00000
    113       4.3749      0.00000
 k-point     8 :       0.0625    0.4167    0.0000
  band No.  band energies     occupation
    110       1.5332      1.00000
    111       2.4946      0.00000
    112       3.6444      0.00000
    113       4.0187      0.00000
 k-point     9 :      -0.4375    0.0833    0.0000
  band No.  band energies     occupation
    110       1.4895      1.00000
    111       1.9135      1.00000
    112       2.8658      0.00000
    113       3.2828      0.00000
 spin component 2
 k-point     1 :       0.0000    0.0000    0.0000
  band No.  band energies     occupation
    110       1.5431      1.00000
    111       2.0764      1.00000
    112       3.8355      0.00000
    113       4.5936      0.00000
 k-point     2 :       0.2500    0.0000    0.0000
  band No.  band energies     occupation
    110       1.6993      1.00000
    111       1.9015      1.00000
    112       3.8222      0.00000
    113       4.2887      0.00000
 k-point     3 :       0.5000    0.0000    0.0000
  band No.  band energies     occupation
    110       1.6761      1.00000
    111       1.8125      1.00000
    112       2.6996      0.00000
    113       2.8864      0.00000
 k-point     4 :       0.0000    0.3333    0.0000
  band No.  band energies     occupation
    110       1.5109      1.00000
    111       1.8409      1.00000
    112       3.7254      0.00000
    113       4.2607      0.00000
 k-point     5 :       0.2500    0.3333    0.0000
  band No.  band energies     occupation
    110       1.2969      1.00000
    111       1.5801      1.00000
    112       3.7371      0.00000
    113       4.4567      0.00000
 k-point     6 :       0.5000    0.3333    0.0000
  band No.  band energies     occupation
    110       0.9429      1.00000
    111       1.8676      1.00000
    112       3.7215      0.00000
    113       4.6783      0.00000
 k-point     7 :      -0.2500    0.3333    0.0000
  band No.  band energies     occupation
    110       1.2871      1.00000
    111       1.5805      1.00000
    112       3.7353      0.00000
    113       4.4117      0.00000
 k-point     8 :       0.0625    0.4167    0.0000
  band No.  band energies     occupation
    110       1.5352      1.00000
    111       2.4930      0.00000
    112       3.6866      0.00000
    113       3.9791      0.00000
 k-point     9 :      -0.4375    0.0833    0.0000
  band No.  band energies     occupation
    110       1.4606      1.00000
    111       1.9103      1.00000
    112       2.8614      0.00000
    113       3.2774      0.00000
```

The valence top lies at (0.062, 0.417, 0) in spin 1 and the conduction bottom at (0.5, 0, 0) in spin 2, so the gap is 2.6996 − 2.4946 = 0.205 eV. Among these points the least direct gap is 0.885 eV, at (0.5, 0, 0). At the same settings the hybrid thus changes the gap by +0.135 eV. Those settings, with no rVV10, a lower cutoff and fewer points, take the gap from r²SCAN+rVV10+U's 0.277 to 0.070 eV, which no error bar here covers. Against the gap of the spectrum's own bands, HSE06's lies 0.2771 − 0.2050 = 0.0721 eV lower. Moving all their empty levels down by that puts their least direct gap at 0.652 − 0.072 = 0.58 eV.

These are the gaps within each spin, from the levels of those two runs.

| Spin | r²SCAN+U (eV) | HSE06 (eV) | Change |
| --- | --- | --- | --- |
| 1 | 0.075 | 0.209 | +0.134 |
| 2 | 0.072 | 0.207 | +0.135 |

So one shift doesn't suit every transition. The table of error bars also has the values with all of them moved by 0.135 eV, which shows what that could do to the permittivity and index, and doesn't apply to the edge.

For an error bar both were run again on a 3×2×1 mesh. First r²SCAN+U, then HSE06:

```
 spin component 2
 k-point     3 :       0.0000    0.5000    0.0000
  band No.  band energies     occupation
    110       1.9889      1.00000
    111       3.0163      1.00000
    112       3.4421      0.00000
    113       3.5217      0.00000
 spin component 2
 k-point     6 :      -0.4375    0.0833    0.0000
  band No.  band energies     occupation
    110       1.8454      1.00000
    111       2.2592      1.00000
    112       2.7796      1.00000
    113       3.1888      0.73331
```

```
 spin component 2
 k-point     3 :       0.0000    0.5000    0.0000
  band No.  band energies     occupation
    110       1.7389      1.00000
    111       2.8655      1.00000
    112       3.5565      0.00000
    113       3.6452      0.00000
 spin component 2
 k-point     6 :      -0.4375    0.0833    0.0000
  band No.  band energies     occupation
    110       1.4992      1.00000
    111       1.9223      1.00000
    112       2.7906      1.00000
    113       3.2378      0.00003
```

Here the gaps are 2.7796 − 3.0163 = -0.237 eV and 2.7906 − 2.8655 = -0.075 eV, so the hybrid's change is +0.162 eV. HSE06's gaps on the two meshes differ by |0.2050 − -0.0749| = 0.2799 eV.

r²SCAN+U was also run with spinors and spin–orbit coupling, self-consistently on a 3×3×1 mesh with the points of those edges added, and with the spins along z. These are the edges without the coupling, and then with it, where each level holds one electron.

```
 spin component 1
 k-point     6 :       0.0625    0.4167    0.0000
  band No.  band energies     occupation
    110       1.8012      1.00000
    111       2.6606      1.00000
    112       3.4162      0.00000
    113       3.9336      0.00000
 spin component 2
 k-point     7 :      -0.4375    0.0833    0.0000
  band No.  band energies     occupation
    110       1.8486      1.00000
    111       2.2500      1.00000
    112       2.8002      0.60191
    113       3.2109      0.00000
```

```
 k-point    10 :       0.0625    0.4167    0.0000
  band No.  band energies     occupation
    219       1.7848      1.00000
    220       1.7931      1.00000
    221       2.5807      1.00000
    222       2.7033      1.00000
    223       3.3302      0.00000
    224       3.4397      0.00000
    225       3.5728      0.00000
    226       3.6432      0.00000
 k-point    11 :      -0.4375    0.0833    0.0000
  band No.  band energies     occupation
    219       1.8326      1.00000
    220       1.8928      1.00000
    221       2.1611      1.00000
    222       2.1963      1.00000
    223       2.5536      1.00000
    224       2.6266      1.00000
    225       2.9747      0.00000
    226       3.0389      0.00000
```

The gap goes from 2.8002 − 2.6606 = 0.140 eV to 2.5536 − 2.7033 = -0.150 eV, a change of -0.289 eV. That change isn't used, since the run without the coupling has another gap than the spectrum's. The spectrum below leaves the coupling out.

#### Which transitions are allowed

A transition's oscillator strength along an axis is f = ΔE |r|² / (ħ²/2m), with r the dipole between its two states, read from VASP's file WAVEDER. It is added up over degenerate levels, for one spin. ħ²/2m is 3.810 eV Å². Here and below, physical constants are CODATA's. V1 is the highest filled band and C1 the lowest empty one. Here a transition counts as allowed if f reaches 0.05 along some axis, as forbidden if it stays under 0.001, and as weak in between. These are the lowest at the points of the further run, among those from at most the 11 highest filled bands to at most the 7 lowest empty ones, with r²SCAN+rVV10+U's own energies.

At (-0.438, 0.083, 0):

| ΔE (eV) | Spin | From | To | r² along x, y, z (Å²) | f along x | f along y | f along z | Kind |
| --- | --- | --- | --- | --- | --- | --- | --- | --- |
| 0.652 | 1 | V1 (N p 63% and Pb p 11%) | C1 (Pb p 53%, Yb d 12% and N p 11%) | 0.4636, 1.1169, 0.4704 | 0.0794 | 0.1912 | 0.0805 | allowed |
| 0.670 | 2 | V1 (N p 63% and Pb p 11%) | C1 (Pb p 55%, Yb d 13% and N p 12%) | 0.4009, 1.1677, 0.4130 | 0.0705 | 0.2053 | 0.0726 | allowed |
| 1.019 | 1 | V1 (N p 63% and Pb p 11%) | C2 (Pb p 39%, Yb d 19%, Yb f 18% and N p 10%) | 0.4289, 0.1018, 0.4188 | 0.1147 | 0.0272 | 0.1120 | allowed |
| 1.028 | 2 | V1 (N p 63% and Pb p 11%) | C2 (Pb p 42%, Yb d 23%, N p 10% and Yb f 10%) | 0.5153, 0.1655, 0.3838 | 0.1390 | 0.0447 | 0.1035 | allowed |
| 1.063 | 1 | V2 (N p 46%, Se p 25% and Pb s 12%) | C1 (Pb p 53%, Yb d 12% and N p 11%) | 0.0201, 0.0203, 0.0343 | 0.0056 | 0.0057 | 0.0096 | weak |
| 1.101 | 2 | V2 (N p 43%, Se p 25% and Pb s 13%) | C1 (Pb p 55%, Yb d 13% and N p 12%) | 0.0107, 0.0096, 0.0266 | 0.0031 | 0.0028 | 0.0077 | weak |
| 1.133 | 1 | V3 (N p 57% and Se p 16%) | C1 (Pb p 53%, Yb d 12% and N p 11%) | 0.0001, 0.0124, 0.0239 | 0.0000 | 0.0037 | 0.0071 | weak |
| 1.141 | 2 | V3 (N p 58% and Se p 15%) | C1 (Pb p 55%, Yb d 13% and N p 12%) | 0.0054, 0.0034, 0.0140 | 0.0016 | 0.0010 | 0.0042 | weak |
| 1.217 | 1 | V1 (N p 63% and Pb p 11%) | C3 (Yb f 46%, Pb p 24% and Yb d 14%) | 0.5272, 0.0854, 0.5400 | 0.1684 | 0.0273 | 0.1725 | allowed |
| 1.289 | 2 | V1 (N p 63% and Pb p 11%) | C3 (Pb p 41%, N p 16% and Yb d 12%) | 0.6041, 0.5106, 0.9391 | 0.2043 | 0.1727 | 0.3176 | allowed |
| 1.345 | 1 | V4 (N p 47%, Se p 14% and Pb s 12%) | C1 (Pb p 53%, Yb d 12% and N p 11%) | 0.0183, 0.0184, 0.0004 | 0.0065 | 0.0065 | 0.0001 | weak |
| 1.367 | 1 | V1 (N p 63% and Pb p 11%) | C4 (Yb f 63% and Pb p 16%) | 0.4363, 0.5993, 0.5079 | 0.1565 | 0.2150 | 0.1822 | allowed |

At Γ:

| ΔE (eV) | Spin | From | To | r² along x, y, z (Å²) | f along x | f along y | f along z | Kind |
| --- | --- | --- | --- | --- | --- | --- | --- | --- |
| 0.976 | 1 | V1 (N p 78% and Yb f 12%) | C1 (Yb f 94%) | 0.0000, 0.0076, 0.0417 | 0.0000 | 0.0019 | 0.0107 | weak |
| 1.115 | 2 | V1 (N p 74% and Yb f 17%) | C1 (Yb f 94%) | 0.0000, 0.0008, 0.0043 | 0.0000 | 0.0002 | 0.0012 | weak |
| 1.614 | 1 | V1 (N p 78% and Yb f 12%) | C2 (N p 94%) | 0.0000, 0.0000, 0.0000 | 0.0000 | 0.0000 | 0.0000 | forbidden |
| 1.649 | 2 | V1 (N p 74% and Yb f 17%) | C2 (N p 94%) | 0.0000, 0.0000, 0.0001 | 0.0000 | 0.0000 | 0.0000 | forbidden |
| 1.663 | 1 | V2 (N p 58% and Se p 22%) | C1 (Yb f 94%) | 0.0214, 0.0000, 0.0003 | 0.0094 | 0.0000 | 0.0001 | weak |
| 1.760 | 2 | V2 (N p 58% and Se p 23%) | C1 (Yb f 94%) | 0.0049, 0.0000, 0.0000 | 0.0023 | 0.0000 | 0.0000 | weak |
| 1.850 | 1 | V1 (N p 78% and Yb f 12%) | C3 (Yb d 28%, N p 26% and Pb p 26%) | 0.0006, 0.0048, 0.0002 | 0.0003 | 0.0023 | 0.0001 | weak |
| 1.880 | 2 | V1 (N p 74% and Yb f 17%) | C3 (Yb f 34%, Yb d 19%, N p 18% and Pb p 18%) | 0.0000, 0.0292, 0.0034 | 0.0000 | 0.0144 | 0.0017 | weak |
| 1.914 | 1 | V3 (N p 51%, Se p 23% and Yb d 13%) | C1 (Yb f 94%) | 0.0002, 0.0003, 0.0987 | 0.0001 | 0.0001 | 0.0496 | weak |
| 1.983 | 1 | V1 (N p 78% and Yb f 12%) | C4 (N p 94%) | 0.0000, 0.0004, 0.0001 | 0.0000 | 0.0002 | 0.0000 | forbidden |
| 1.994 | 2 | V1 (N p 74% and Yb f 17%) | C4 (Yb f 72% and N p 19%) | 0.0000, 0.0117, 0.0194 | 0.0000 | 0.0061 | 0.0101 | weak |
| 2.022 | 2 | V1 (N p 74% and Yb f 17%) | C5 (N p 76% and Yb f 17%) | 0.0000, 0.0007, 0.0019 | 0.0000 | 0.0003 | 0.0010 | weak |

The lowest transition, at (-0.438, 0.083, 0), goes from N p 63% and Pb p 11% to Pb p 53%, Yb d 12% and N p 11%. It is allowed, with f = 0.191 along y.

#### The spectrum

These are rows of VASP's imaginary part, every 0.1 eV and then every 0.5, on the 8×6×1 mesh, from just under the gap, before any shift.

```
  frequency dependent IMAGINARY DIELECTRIC FUNCTION (independent particle, no local field effects) density-density
     E(ev)      X         Y         Z
    0.400000    0.185116    0.073452    0.016008
    0.500000    0.091926    0.097088    0.035271
    0.600000    0.297545    0.786027    0.294094
    0.700000    0.374472    1.177284    0.428831
    0.800000    0.090915    0.291511    0.099221
    0.900000    0.174375    0.127997    0.097883
    1.000000    0.643413    0.211172    0.401503
    1.100000    0.687719    0.181503    0.442443
    1.200000    1.078569    0.375278    0.832512
    1.300000    2.107429    0.948000    1.292888
    1.400000    2.411203    1.044814    1.184714
    1.500000    1.545922    0.540608    0.681897
    1.600000    0.798531    0.645855    0.366194
    1.700000    1.166662    1.747408    0.517050
    1.800000    2.133932    3.862177    0.585534
    1.900000    3.687600    6.759333    0.479255
    2.000000    2.256179    3.857343    0.715999
    2.100000    3.667327    5.130945    1.103311
    2.200000    6.754078    8.478409    1.075524
    2.300000    6.415215    9.626129    0.981826
    2.400000    6.477168   10.144011    1.222837
    2.500000    7.818146   13.256767    1.500526
    2.600000   10.020710   16.312678    1.963455
    2.700000    8.085031   11.948015    2.732650
    2.800000    6.787550    9.797521    3.256175
    2.900000    6.899699    9.101503    2.487039
    3.000000    8.357638   11.751138    1.994712
    3.100000    8.775126   14.765683    2.005114
    3.200000    9.155907   13.537759    2.005730
    3.300000    8.328987    9.029788    1.794811
    3.400000    9.146618    9.411906    2.069177
    3.500000   11.315362   10.255198    2.124342
    3.600000   10.629443    8.797429    2.202864
    3.700000   10.002260    7.582603    2.803905
    3.800000    8.707230    7.492195    3.624238
    3.900000    8.630690    8.063992    3.764954
    4.000000    9.008250    6.352895    3.871220
    4.100000    8.716757    5.954636    4.226394
    4.200000    7.570553    5.755474    3.884527
    4.300000    7.265166    5.092326    4.316602
    4.400000    5.955460    5.042712    5.373033
    4.500000    5.308763    5.963365    5.472422
    4.600000    4.913329    5.685575    4.835761
    4.700000    3.647660    4.807925    5.743704
    4.800000    3.087025    4.310024    7.261733
    4.900000    3.527788    4.070328    6.962969
    5.000000    3.960794    3.936949    6.247966
    5.100000    3.619228    3.398444    5.493996
    5.200000    3.077566    3.318111    4.993682
    5.300000    3.107808    3.456355    4.733602
    5.400000    3.409407    3.333771    5.004778
    5.500000    3.594159    3.231990    5.446578
    5.600000    3.192094    2.827687    4.766016
    5.700000    3.326720    2.460737    4.387484
    5.800000    4.432766    2.438266    4.826945
    5.900000    4.145858    2.393481    5.240623
    6.000000    4.139530    2.438100    5.653965
    6.100000    4.245198    2.621666    5.235775
    6.200000    3.629919    2.749632    4.225474
    6.300000    3.603363    2.391515    3.798825
    6.400000    3.327980    2.244806    4.179566
    6.500000    2.887498    2.284523    4.113812
    6.600000    2.719269    2.240660    3.808817
    6.700000    2.890212    2.257934    3.572090
    6.800000    3.253794    1.948664    3.687192
    6.900000    3.222481    1.879584    3.737490
    7.000000    2.817263    2.072943    3.833322
    7.100000    2.712332    1.891455    3.656877
    7.200000    2.749783    1.800670    3.684570
    7.300000    2.508045    1.953564    3.890912
    7.400000    2.423985    2.099991    3.996839
    7.500000    2.561309    2.040488    3.575901
    7.600000    2.703241    2.247508    3.713872
    7.700000    2.564790    2.698024    4.113090
    7.800000    2.546346    3.607204    4.237841
    7.900000    2.407513    3.610714    3.770223
    8.000000    2.384315    3.396866    3.857975
    8.100000    2.457669    2.890462    3.743860
    8.200000    2.695712    2.532909    3.044304
    8.300000    2.660051    2.904042    2.981929
    8.400000    2.218195    2.603080    3.100251
    8.500000    2.223817    2.206865    3.172831
    8.600000    2.217520    2.170607    3.286886
    8.700000    2.012889    2.382334    3.388857
    8.800000    2.072233    2.678138    3.414870
    8.900000    2.240301    2.813076    3.184602
    9.000000    2.741891    2.602472    3.275651
    9.100000    3.331226    2.763460    3.414636
    9.200000    3.124462    2.592111    3.123004
    9.300000    3.124313    2.634072    3.375222
    9.400000    3.011253    3.147623    3.199462
    9.500000    2.711482    3.437083    2.835682
    9.600000    2.935801    4.011185    2.796547
    9.700000    3.351595    4.379589    2.859580
    9.800000    3.470712    4.576324    2.645014
    9.900000    3.507903    4.647615    2.649880
   10.000000    3.893016    4.928455    2.809500
   10.100000    4.132361    5.096134    2.696419
   10.200000    3.996948    4.754494    2.478994
   10.300000    3.889286    4.736170    2.287649
   10.400000    3.625952    4.458647    2.175806
   10.500000    3.350027    3.916568    1.940185
   10.600000    3.074634    3.772007    1.753583
   11.000000    1.443675    3.369217    1.374592
   11.500000    1.413611    1.578269    1.206143
   12.000000    1.453667    1.641453    1.513519
   12.500000    1.715323    1.700472    2.589366
   13.000000    1.761153    1.330109    1.426718
   13.500000    0.852981    1.042000    0.821082
   14.000000    0.806395    0.825669    0.703117
   14.500000    0.667455    0.759644    0.648256
   15.000000    0.626683    0.627215    0.612447
   15.500000    0.720451    0.620675    0.764606
   16.000000    0.642044    0.568761    0.666701
   16.500000    0.603590    0.554798    0.595548
   17.000000    0.634515    0.542628    0.659895
   17.500000    0.679729    0.481874    0.664199
   18.000000    0.657506    0.490412    0.704296
   18.500000    0.624661    0.455868    0.689842
   19.000000    0.561335    0.438347    0.647412
   19.500000    0.611123    0.563679    0.638521
   20.000000    0.511316    0.491481    0.577659
   20.500000    0.511671    0.551498    0.551994
   21.000000    0.517555    0.463194    0.524992
   21.500000    0.432998    0.396421    0.484851
   22.000000    0.481303    0.408394    0.493239
   22.500000    0.461917    0.390228    0.464254
   23.000000    0.407679    0.370284    0.402745
   23.500000    0.359942    0.382358    0.389327
   24.000000    0.370317    0.373254    0.339114
   24.500000    0.364552    0.331918    0.334156
   25.000000    0.366255    0.331949    0.306082
```

Every transition under 30 eV was moved down by the 0.072 eV that brings the gap to HSE06's, with its dipole kept, and ε₁ was found again. That takes the mean static permittivity from 7.58 to 7.73, with principal values from 5.59 to 9.29.

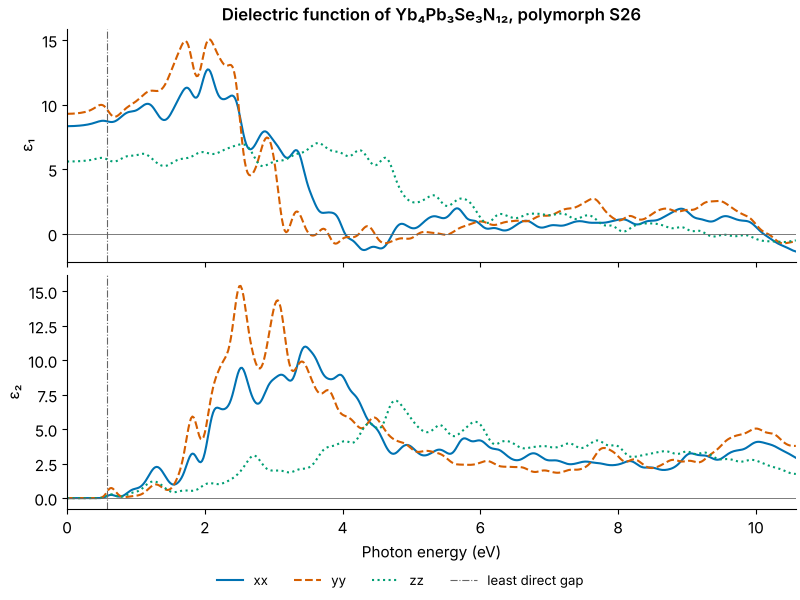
The real (top) and imaginary (bottom) diagonal parts of the dielectric tensor from independent transitions in r²SCAN+rVV10+U, moved down by 0.07 eV to HSE06's gap, smoothed by 0.05 eV.

The table gives the tensor that results, in the axes above, each value as a mean over 0.02 eV. The complex index is n + ik = √ε, the absorption coefficient is α = 4πk/λ, and the reflectance face on is |(√ε − 1)/(√ε + 1)|². In the table n, k and α are those of the mean of the tensor's diagonal, and R is the mean over its three principal polarisations.

| Energy (eV) | ε₁ xx | ε₁ yy | ε₁ zz | ε₁ xy | ε₁ xz | ε₁ yz | ε₂ xx | ε₂ yy | ε₂ zz | ε₂ xy | ε₂ xz | ε₂ yz | n | k | α (1/µm) | R (%) |
| --- | --- | --- | --- | --- | --- | --- | --- | --- | --- | --- | --- | --- | --- | --- | --- | --- |
| 0.0 | 8.33 | 9.28 | 5.59 | -0.01 | -0.01 | 0.08 | 0.00 | 0.00 | 0.00 | 0.00 | 0.00 | 0.00 | 2.781 | 0.000 | 0.00 | 21.9 |
| 0.1 | 8.34 | 9.30 | 5.60 | -0.01 | -0.01 | 0.08 | 0.00 | 0.00 | 0.00 | 0.00 | 0.00 | 0.00 | 2.783 | 0.000 | 0.00 | 21.9 |
| 0.2 | 8.38 | 9.36 | 5.62 | -0.02 | -0.02 | 0.09 | 0.00 | 0.00 | 0.00 | 0.00 | 0.00 | 0.00 | 2.790 | 0.000 | 0.00 | 22.0 |
| 0.3 | 8.45 | 9.47 | 5.67 | -0.02 | -0.02 | 0.10 | 0.00 | 0.00 | 0.00 | 0.00 | 0.00 | 0.00 | 2.804 | 0.000 | 0.00 | 22.2 |
| 0.4 | 8.58 | 9.72 | 5.77 | -0.04 | -0.03 | 0.15 | 0.00 | 0.00 | 0.00 | 0.00 | 0.00 | 0.00 | 2.832 | 0.000 | 0.00 | 22.5 |
| 0.5 | 8.78 | 10.12 | 5.93 | -0.05 | -0.03 | 0.22 | 0.00 | 0.00 | 0.00 | 0.00 | 0.00 | 0.00 | 2.877 | 0.000 | 0.00 | 23.1 |
| 0.6 | 8.67 | 9.47 | 5.70 | 0.08 | 0.01 | 0.01 | 0.40 | 1.24 | 0.46 | -0.07 | -0.04 | 0.32 | 2.821 | 0.124 | 0.75 | 22.5 |
| 0.7 | 8.66 | 8.92 | 5.54 | 0.03 | 0.01 | -0.18 | 0.14 | 0.45 | 0.17 | 0.02 | 0.00 | 0.12 | 2.776 | 0.046 | 0.33 | 21.8 |
| 0.8 | 9.12 | 9.47 | 5.85 | 0.00 | -0.01 | -0.12 | 0.08 | 0.04 | 0.06 | 0.00 | 0.00 | 0.00 | 2.854 | 0.011 | 0.09 | 22.8 |
| 0.9 | 9.49 | 9.90 | 6.07 | -0.01 | -0.01 | -0.07 | 0.50 | 0.11 | 0.33 | -0.02 | -0.02 | -0.06 | 2.914 | 0.054 | 0.49 | 23.6 |
| 1.0 | 9.47 | 10.22 | 6.03 | 0.01 | 0.00 | 0.00 | 0.69 | 0.17 | 0.44 | -0.03 | -0.02 | -0.06 | 2.929 | 0.074 | 0.75 | 23.8 |
| 1.1 | 9.94 | 10.73 | 6.27 | 0.03 | 0.00 | -0.01 | 0.90 | 0.29 | 0.70 | -0.03 | -0.01 | -0.04 | 2.998 | 0.105 | 1.17 | 24.6 |
| 1.2 | 10.16 | 11.12 | 5.99 | 0.08 | -0.01 | 0.01 | 1.76 | 0.77 | 1.20 | 0.00 | -0.02 | -0.06 | 3.022 | 0.205 | 2.50 | 25.0 |
| 1.3 | 9.35 | 11.01 | 5.48 | 0.01 | 0.01 | 0.07 | 2.44 | 1.09 | 1.22 | 0.06 | -0.04 | -0.07 | 2.947 | 0.269 | 3.54 | 24.2 |
| 1.4 | 8.67 | 11.24 | 5.19 | -0.02 | 0.03 | 0.07 | 1.83 | 0.67 | 0.84 | 0.03 | -0.03 | 0.02 | 2.899 | 0.192 | 2.73 | 23.3 |
| 1.5 | 9.14 | 12.44 | 5.38 | -0.04 | 0.04 | 0.02 | 0.95 | 0.53 | 0.42 | -0.02 | -0.01 | 0.01 | 3.000 | 0.106 | 1.61 | 24.2 |
| 1.6 | 10.27 | 13.79 | 5.75 | 0.03 | 0.04 | 0.02 | 1.03 | 1.41 | 0.45 | -0.09 | 0.00 | -0.03 | 3.156 | 0.152 | 2.47 | 26.0 |
| 1.7 | 11.33 | 15.19 | 5.82 | 0.14 | 0.05 | 0.06 | 1.70 | 2.99 | 0.58 | 0.01 | 0.03 | -0.02 | 3.294 | 0.267 | 4.59 | 27.5 |
| 1.8 | 11.11 | 13.98 | 5.92 | 0.02 | 0.01 | 0.04 | 3.58 | 6.62 | 0.51 | 0.16 | 0.06 | 0.03 | 3.261 | 0.548 | 9.99 | 28.1 |
| 1.9 | 10.19 | 11.39 | 6.29 | -0.12 | -0.02 | 0.00 | 2.58 | 4.58 | 0.61 | 0.03 | 0.03 | -0.01 | 3.077 | 0.421 | 8.10 | 26.2 |
| 2.0 | 12.70 | 14.75 | 6.33 | -0.07 | -0.02 | 0.05 | 2.84 | 4.18 | 1.04 | -0.13 | 0.01 | 0.01 | 3.379 | 0.397 | 8.05 | 29.0 |
| 2.1 | 12.55 | 15.08 | 6.14 | 0.21 | -0.01 | -0.04 | 6.35 | 7.95 | 1.11 | -0.12 | -0.01 | 0.07 | 3.438 | 0.747 | 15.91 | 30.6 |
| 2.2 | 10.42 | 13.75 | 6.27 | 0.25 | -0.01 | -0.11 | 6.52 | 9.23 | 0.97 | 0.29 | 0.01 | -0.07 | 3.296 | 0.846 | 18.86 | 30.0 |
| 2.3 | 10.37 | 12.72 | 6.55 | -0.44 | -0.02 | -0.04 | 6.43 | 10.21 | 1.15 | 0.40 | -0.02 | -0.15 | 3.271 | 0.906 | 21.12 | 30.4 |
| 2.4 | 10.94 | 13.62 | 6.75 | -0.35 | 0.02 | 0.06 | 7.19 | 11.82 | 1.41 | -0.50 | -0.02 | -0.22 | 3.383 | 1.006 | 24.47 | 31.8 |
| 2.5 | 9.60 | 9.57 | 6.93 | 0.34 | 0.04 | 0.17 | 9.81 | 16.53 | 1.82 | -0.22 | 0.00 | -0.13 | 3.278 | 1.432 | 36.27 | 34.4 |
| 2.6 | 6.51 | 4.34 | 6.93 | 0.05 | 0.03 | 0.19 | 8.85 | 13.23 | 2.51 | 0.04 | 0.06 | -0.06 | 2.832 | 1.447 | 38.13 | 32.8 |
| 2.7 | 6.54 | 4.54 | 6.16 | 0.21 | -0.03 | 0.12 | 7.07 | 10.35 | 3.24 | -0.06 | 0.05 | -0.03 | 2.713 | 1.269 | 34.73 | 29.7 |
| 2.8 | 7.66 | 6.14 | 5.15 | 0.03 | -0.03 | 0.20 | 6.68 | 8.95 | 2.73 | 0.22 | 0.02 | -0.11 | 2.749 | 1.113 | 31.60 | 27.7 |
| 2.9 | 8.05 | 7.87 | 5.32 | 0.06 | -0.03 | 0.30 | 8.07 | 10.88 | 2.06 | -0.15 | 0.00 | 0.07 | 2.919 | 1.200 | 35.27 | 29.5 |
| 3.0 | 7.14 | 6.37 | 5.60 | 0.26 | 0.00 | 0.17 | 8.63 | 14.00 | 1.98 | 0.40 | -0.02 | 0.15 | 2.894 | 1.417 | 43.08 | 31.5 |
| 3.1 | 6.48 | 1.41 | 5.67 | -0.43 | 0.03 | 0.11 | 9.09 | 14.58 | 2.03 | 0.31 | 0.03 | 0.17 | 2.665 | 1.608 | 50.51 | 33.2 |
| 3.2 | 5.61 | -0.36 | 5.77 | -0.25 | -0.03 | -0.03 | 8.59 | 9.90 | 1.83 | -0.25 | 0.07 | 0.15 | 2.386 | 1.420 | 46.05 | 31.5 |
| 3.3 | 6.63 | 1.95 | 6.18 | -0.02 | -0.07 | -0.02 | 8.53 | 9.02 | 1.96 | -0.15 | 0.03 | -0.03 | 2.557 | 1.271 | 42.52 | 29.9 |
| 3.4 | 5.97 | 1.40 | 6.23 | 0.08 | -0.08 | 0.14 | 11.02 | 10.20 | 2.14 | -0.09 | 0.00 | -0.02 | 2.602 | 1.497 | 51.58 | 32.7 |
| 3.5 | 3.50 | -0.10 | 6.53 | -0.05 | -0.05 | 0.15 | 10.86 | 9.23 | 2.15 | -0.07 | -0.07 | 0.09 | 2.390 | 1.551 | 55.01 | 33.5 |
| 3.6 | 2.28 | -0.21 | 7.03 | 0.13 | 0.02 | 0.12 | 10.39 | 7.99 | 2.57 | -0.11 | -0.01 | 0.12 | 2.308 | 1.514 | 55.24 | 33.5 |
| 3.7 | 1.49 | 0.53 | 6.98 | 0.13 | -0.04 | 0.08 | 8.98 | 7.38 | 3.46 | -0.05 | 0.02 | 0.24 | 2.265 | 1.459 | 54.72 | 32.2 |
| 3.8 | 1.68 | -0.02 | 6.48 | 0.19 | -0.05 | -0.18 | 8.64 | 8.14 | 3.74 | 0.13 | -0.03 | 0.19 | 2.244 | 1.524 | 58.70 | 32.8 |
| 3.9 | 1.67 | -1.00 | 6.36 | -0.04 | -0.02 | -0.14 | 8.67 | 6.71 | 3.81 | 0.18 | -0.04 | -0.10 | 2.140 | 1.495 | 59.11 | 32.9 |
| 4.0 | 0.30 | -0.29 | 6.26 | -0.10 | -0.01 | 0.10 | 9.13 | 5.98 | 4.16 | 0.00 | -0.02 | -0.10 | 2.103 | 1.527 | 61.92 | 32.9 |
| 4.1 | -0.42 | -0.25 | 5.85 | 0.06 | -0.04 | 0.10 | 7.76 | 5.87 | 4.04 | -0.02 | -0.02 | 0.04 | 1.983 | 1.485 | 61.71 | 32.2 |
| 4.2 | -0.75 | -0.28 | 6.48 | -0.01 | -0.06 | 0.09 | 7.47 | 5.30 | 4.06 | 0.12 | -0.07 | 0.06 | 1.964 | 1.428 | 60.80 | 32.2 |
| 4.3 | -1.39 | 0.44 | 6.43 | -0.10 | 0.01 | 0.06 | 6.32 | 4.93 | 5.14 | -0.04 | -0.13 | 0.08 | 1.947 | 1.402 | 61.12 | 31.7 |
| 4.4 | -1.01 | 0.67 | 5.51 | 0.10 | 0.12 | 0.04 | 5.37 | 5.77 | 5.53 | 0.01 | -0.06 | 0.10 | 1.942 | 1.431 | 63.83 | 31.3 |
| 4.5 | -1.05 | -0.37 | 5.19 | -0.04 | 0.08 | 0.01 | 5.11 | 5.87 | 4.97 | 0.11 | 0.05 | 0.08 | 1.833 | 1.451 | 66.17 | 32.0 |
| 4.6 | -1.18 | -0.81 | 6.06 | -0.08 | -0.02 | 0.01 | 4.01 | 5.00 | 5.30 | 0.00 | 0.06 | 0.09 | 1.778 | 1.342 | 62.58 | 32.3 |
| 4.7 | -0.27 | -0.62 | 5.43 | -0.03 | -0.02 | -0.05 | 3.15 | 4.41 | 7.02 | -0.03 | -0.04 | 0.09 | 1.817 | 1.337 | 63.71 | 29.7 |
| 4.8 | 0.75 | -0.38 | 3.76 | 0.02 | 0.05 | -0.05 | 3.31 | 4.10 | 7.09 | -0.03 | -0.01 | 0.01 | 1.789 | 1.352 | 65.75 | 27.1 |
| 4.9 | 0.76 | -0.34 | 2.84 | 0.04 | 0.02 | 0.02 | 3.93 | 4.01 | 6.46 | 0.08 | 0.04 | -0.03 | 1.733 | 1.385 | 68.78 | 27.5 |
| 5.0 | 0.39 | -0.42 | 2.42 | -0.13 | -0.01 | 0.03 | 3.77 | 3.57 | 5.73 | 0.03 | 0.05 | 0.05 | 1.617 | 1.347 | 68.27 | 26.9 |
| 5.1 | 0.49 | 0.05 | 2.42 | -0.02 | -0.08 | -0.01 | 3.21 | 3.29 | 5.11 | -0.13 | 0.01 | 0.03 | 1.578 | 1.227 | 63.41 | 23.7 |
| 5.2 | 1.04 | 0.17 | 2.67 | 0.10 | -0.05 | 0.01 | 3.06 | 3.46 | 4.75 | -0.02 | -0.08 | 0.02 | 1.622 | 1.158 | 61.01 | 22.0 |
| 5.3 | 1.39 | 0.06 | 3.06 | 0.04 | 0.05 | 0.00 | 3.29 | 3.37 | 4.84 | 0.06 | -0.08 | 0.04 | 1.677 | 1.143 | 61.42 | 22.2 |
| 5.4 | 1.29 | 0.04 | 2.74 | -0.02 | 0.07 | -0.04 | 3.60 | 3.26 | 5.45 | 0.06 | 0.02 | 0.04 | 1.685 | 1.218 | 66.64 | 23.5 |
| 5.5 | 1.15 | -0.13 | 2.03 | -0.05 | 0.00 | -0.04 | 3.31 | 2.96 | 4.98 | 0.00 | 0.03 | -0.04 | 1.565 | 1.197 | 66.75 | 23.0 |
| 5.6 | 1.80 | 0.11 | 2.35 | 0.00 | 0.01 | 0.03 | 3.13 | 2.50 | 4.39 | -0.01 | 0.01 | -0.04 | 1.589 | 1.051 | 59.64 | 19.9 |
| 5.7 | 2.06 | 0.48 | 2.79 | 0.00 | -0.04 | 0.03 | 4.20 | 2.42 | 4.70 | 0.01 | 0.03 | 0.02 | 1.724 | 1.095 | 63.24 | 20.7 |
| 5.8 | 1.08 | 0.63 | 2.66 | -0.01 | -0.04 | -0.04 | 4.36 | 2.43 | 5.12 | 0.02 | -0.03 | 0.00 | 1.686 | 1.177 | 69.19 | 21.9 |
| 5.9 | 1.07 | 0.85 | 2.14 | -0.01 | -0.01 | -0.02 | 4.04 | 2.41 | 5.61 | 0.02 | -0.05 | -0.09 | 1.673 | 1.202 | 71.86 | 21.7 |
| 6.0 | 0.74 | 0.98 | 1.20 | -0.03 | 0.04 | 0.10 | 4.29 | 2.56 | 5.42 | 0.02 | -0.04 | -0.11 | 1.610 | 1.271 | 77.31 | 23.0 |
| 6.1 | 0.30 | 0.84 | 0.68 | -0.04 | 0.02 | 0.16 | 3.78 | 2.76 | 4.52 | -0.01 | 0.00 | -0.01 | 1.473 | 1.251 | 77.33 | 23.1 |
| 6.2 | 0.52 | 0.63 | 1.28 | 0.00 | 0.01 | 0.11 | 3.56 | 2.49 | 3.77 | -0.04 | 0.00 | 0.06 | 1.445 | 1.132 | 71.13 | 20.5 |
| 6.3 | 0.26 | 0.82 | 1.61 | 0.02 | -0.01 | 0.07 | 3.48 | 2.26 | 4.12 | 0.00 | 0.00 | 0.06 | 1.467 | 1.121 | 71.55 | 20.2 |
| 6.4 | 0.26 | 0.94 | 1.36 | 0.00 | 0.00 | 0.05 | 3.00 | 2.29 | 4.15 | 0.03 | -0.05 | 0.04 | 1.435 | 1.098 | 71.23 | 19.7 |
| 6.5 | 0.59 | 1.01 | 1.16 | -0.03 | 0.06 | 0.07 | 2.72 | 2.24 | 3.92 | 0.00 | -0.03 | 0.04 | 1.418 | 1.043 | 68.74 | 18.1 |
| 6.6 | 0.97 | 1.00 | 1.33 | -0.01 | 0.04 | 0.05 | 2.80 | 2.27 | 3.59 | 0.00 | 0.02 | 0.07 | 1.447 | 0.997 | 66.70 | 17.0 |
| 6.7 | 1.04 | 0.94 | 1.57 | -0.02 | 0.00 | 0.02 | 3.17 | 2.04 | 3.64 | -0.01 | 0.01 | 0.05 | 1.477 | 0.999 | 67.84 | 17.1 |
| 6.8 | 0.62 | 1.26 | 1.55 | 0.01 | 0.02 | 0.02 | 3.30 | 1.84 | 3.73 | -0.01 | -0.01 | 0.04 | 1.469 | 1.006 | 69.36 | 17.2 |
| 6.9 | 0.42 | 1.43 | 1.54 | 0.00 | 0.03 | 0.00 | 2.91 | 2.04 | 3.80 | 0.02 | 0.00 | 0.01 | 1.459 | 1.000 | 69.93 | 17.4 |
| 7.0 | 0.65 | 1.38 | 1.40 | -0.03 | 0.03 | 0.05 | 2.70 | 1.95 | 3.70 | 0.01 | 0.03 | -0.02 | 1.441 | 0.966 | 68.54 | 16.4 |
| 7.1 | 0.67 | 1.59 | 1.52 | -0.02 | -0.01 | 0.07 | 2.77 | 1.82 | 3.66 | -0.03 | 0.03 | 0.04 | 1.464 | 0.940 | 67.67 | 15.9 |
| 7.2 | 0.60 | 1.89 | 1.61 | 0.01 | 0.00 | 0.05 | 2.59 | 1.89 | 3.81 | -0.02 | 0.02 | 0.04 | 1.491 | 0.926 | 67.56 | 16.0 |
| 7.3 | 0.81 | 1.96 | 1.31 | 0.00 | -0.01 | 0.05 | 2.43 | 2.09 | 4.07 | -0.01 | 0.02 | 0.05 | 1.504 | 0.951 | 70.38 | 16.3 |
| 7.4 | 0.98 | 2.06 | 1.07 | 0.01 | -0.01 | 0.02 | 2.52 | 2.03 | 3.67 | 0.00 | 0.01 | 0.08 | 1.489 | 0.920 | 69.01 | 15.8 |
| 7.5 | 0.96 | 2.38 | 1.40 | -0.02 | -0.01 | -0.02 | 2.67 | 2.17 | 3.62 | 0.00 | 0.00 | 0.06 | 1.551 | 0.909 | 69.10 | 16.0 |
| 7.6 | 0.83 | 2.71 | 1.45 | 0.01 | 0.01 | -0.07 | 2.61 | 2.50 | 3.97 | -0.02 | -0.01 | 0.00 | 1.600 | 0.946 | 72.89 | 17.2 |
| 7.7 | 0.87 | 2.66 | 1.02 | 0.01 | 0.00 | -0.02 | 2.55 | 3.42 | 4.27 | 0.02 | 0.01 | -0.10 | 1.621 | 1.054 | 82.24 | 19.3 |
| 7.8 | 0.83 | 1.80 | 0.57 | -0.03 | -0.01 | 0.11 | 2.46 | 3.70 | 3.92 | 0.02 | 0.00 | -0.10 | 1.515 | 1.108 | 87.58 | 19.9 |
| 7.9 | 0.97 | 1.31 | 0.71 | -0.04 | -0.01 | 0.14 | 2.37 | 3.46 | 3.79 | -0.01 | -0.02 | 0.03 | 1.476 | 1.087 | 87.03 | 19.1 |
| 8.0 | 1.09 | 0.94 | 0.32 | -0.01 | 0.04 | 0.03 | 2.42 | 3.06 | 3.86 | -0.03 | -0.02 | 0.03 | 1.414 | 1.102 | 89.34 | 19.5 |
| 8.1 | 1.15 | 1.24 | 0.10 | 0.02 | 0.03 | 0.06 | 2.61 | 2.52 | 3.23 | 0.00 | 0.03 | -0.06 | 1.367 | 1.020 | 83.72 | 18.0 |
| 8.2 | 0.83 | 1.44 | 0.55 | -0.01 | 0.00 | 0.14 | 2.74 | 2.86 | 2.94 | 0.02 | 0.02 | -0.03 | 1.402 | 1.014 | 84.32 | 17.8 |
| 8.3 | 0.67 | 1.05 | 0.75 | -0.02 | 0.01 | 0.12 | 2.33 | 2.72 | 3.06 | -0.01 | 0.02 | 0.04 | 1.350 | 1.001 | 84.18 | 17.2 |
| 8.4 | 0.98 | 1.17 | 0.81 | -0.01 | -0.01 | 0.08 | 2.18 | 2.27 | 3.15 | -0.02 | 0.02 | 0.02 | 1.360 | 0.931 | 79.29 | 15.4 |
| 8.5 | 1.00 | 1.57 | 0.81 | -0.01 | -0.01 | 0.09 | 2.25 | 2.15 | 3.25 | 0.00 | 0.00 | -0.01 | 1.399 | 0.912 | 78.56 | 15.1 |
| 8.6 | 1.09 | 1.87 | 0.74 | -0.02 | -0.01 | 0.14 | 2.05 | 2.33 | 3.36 | -0.02 | 0.00 | -0.02 | 1.431 | 0.901 | 78.58 | 15.1 |
| 8.7 | 1.41 | 1.99 | 0.55 | 0.00 | -0.01 | 0.18 | 2.04 | 2.60 | 3.43 | -0.01 | -0.01 | 0.02 | 1.468 | 0.916 | 80.77 | 15.7 |
| 8.8 | 1.70 | 1.78 | 0.37 | 0.00 | 0.02 | 0.17 | 2.17 | 2.85 | 3.24 | -0.01 | -0.03 | 0.06 | 1.471 | 0.936 | 83.52 | 16.4 |
| 8.9 | 1.99 | 1.70 | 0.57 | -0.01 | 0.06 | 0.16 | 2.56 | 2.62 | 3.19 | -0.02 | 0.02 | 0.05 | 1.510 | 0.925 | 83.46 | 16.3 |
| 9.0 | 1.80 | 1.89 | 0.35 | 0.03 | 0.02 | 0.19 | 3.23 | 2.71 | 3.47 | -0.02 | 0.05 | 0.07 | 1.543 | 1.017 | 92.76 | 18.5 |
| 9.1 | 1.21 | 1.80 | 0.15 | 0.02 | 0.01 | 0.19 | 3.22 | 2.67 | 3.15 | 0.05 | 0.04 | 0.10 | 1.457 | 1.034 | 95.34 | 18.8 |
| 9.2 | 1.16 | 2.21 | 0.28 | -0.08 | -0.01 | 0.17 | 3.09 | 2.54 | 3.29 | 0.02 | 0.05 | 0.13 | 1.489 | 0.999 | 93.19 | 18.2 |
| 9.3 | 0.96 | 2.52 | -0.12 | -0.04 | -0.02 | 0.19 | 3.08 | 3.02 | 3.30 | -0.08 | 0.03 | 0.08 | 1.491 | 1.051 | 99.11 | 20.2 |
| 9.4 | 0.95 | 2.50 | -0.25 | 0.05 | -0.01 | 0.27 | 2.78 | 3.35 | 2.93 | -0.07 | 0.05 | 0.14 | 1.461 | 1.033 | 98.42 | 20.2 |
| 9.5 | 1.35 | 2.57 | -0.06 | 0.09 | -0.04 | 0.26 | 2.82 | 3.84 | 2.77 | 0.03 | 0.08 | 0.22 | 1.530 | 1.027 | 98.91 | 19.7 |
| 9.6 | 1.37 | 2.21 | -0.10 | -0.04 | -0.10 | 0.31 | 3.25 | 4.32 | 2.87 | 0.07 | 0.04 | 0.27 | 1.553 | 1.121 | 109.03 | 21.6 |
| 9.7 | 1.13 | 1.84 | -0.23 | -0.06 | -0.08 | 0.31 | 3.45 | 4.53 | 2.71 | -0.06 | -0.02 | 0.43 | 1.515 | 1.175 | 115.56 | 22.9 |
| 9.8 | 1.00 | 1.51 | -0.09 | 0.07 | -0.05 | 0.17 | 3.49 | 4.62 | 2.61 | -0.02 | -0.02 | 0.56 | 1.495 | 1.195 | 118.69 | 22.8 |
| 9.9 | 1.00 | 1.32 | -0.13 | -0.04 | -0.07 | 0.00 | 3.76 | 4.83 | 2.79 | 0.08 | 0.00 | 0.63 | 1.516 | 1.252 | 125.64 | 23.8 |
| 10.0 | 0.54 | 0.74 | -0.41 | -0.11 | -0.11 | -0.23 | 4.12 | 5.12 | 2.75 | -0.06 | -0.02 | 0.57 | 1.466 | 1.363 | 138.18 | 26.7 |
| 10.1 | 0.01 | 0.14 | -0.56 | 0.02 | -0.11 | -0.30 | 4.05 | 4.86 | 2.53 | -0.18 | -0.11 | 0.39 | 1.357 | 1.405 | 143.87 | 28.4 |
| 10.2 | -0.32 | -0.03 | -0.59 | 0.20 | 0.00 | -0.26 | 3.91 | 4.70 | 2.33 | -0.05 | -0.18 | 0.32 | 1.293 | 1.410 | 145.79 | 29.1 |
| 10.3 | -0.72 | -0.57 | -0.59 | 0.10 | 0.08 | -0.28 | 3.71 | 4.60 | 2.20 | 0.12 | -0.10 | 0.29 | 1.211 | 1.446 | 150.99 | 30.7 |
| 10.4 | -0.94 | -0.78 | -0.66 | 0.03 | 0.09 | -0.32 | 3.41 | 4.03 | 2.03 | 0.10 | -0.03 | 0.24 | 1.109 | 1.423 | 150.03 | 31.5 |
| 10.5 | -1.20 | -0.65 | -0.58 | -0.06 | 0.04 | -0.31 | 3.18 | 3.78 | 1.79 | 0.12 | 0.02 | 0.17 | 1.052 | 1.385 | 147.43 | 31.5 |
| 11.0 | -0.72 | -1.74 | -0.19 | 0.05 | 0.05 | -0.27 | 1.36 | 3.12 | 1.32 | 0.00 | 0.02 | -0.04 | 0.789 | 1.227 | 136.80 | 31.8 |
| 11.5 | -0.03 | -1.07 | 0.48 | -0.02 | 0.00 | -0.16 | 1.49 | 1.51 | 1.28 | 0.00 | 0.01 | -0.06 | 0.786 | 0.908 | 105.81 | 22.8 |
| 12.0 | 0.17 | -0.44 | 0.84 | 0.00 | 0.02 | -0.19 | 1.49 | 1.58 | 1.58 | -0.05 | 0.01 | -0.05 | 0.936 | 0.829 | 100.81 | 17.3 |
| 12.5 | 0.00 | -0.55 | -0.67 | -0.05 | -0.06 | 0.06 | 1.70 | 1.62 | 2.17 | 0.02 | -0.06 | -0.12 | 0.858 | 1.068 | 135.25 | 25.3 |
| 13.0 | -0.53 | -0.55 | -0.54 | 0.07 | 0.00 | -0.01 | 1.66 | 1.26 | 1.29 | -0.03 | -0.01 | -0.02 | 0.694 | 1.011 | 133.18 | 28.9 |
| 13.5 | -0.21 | -0.29 | -0.14 | -0.02 | 0.00 | -0.04 | 0.86 | 1.09 | 0.83 | -0.01 | 0.03 | -0.04 | 0.608 | 0.763 | 104.46 | 23.3 |
| 14.0 | 0.03 | -0.20 | 0.09 | 0.02 | -0.01 | 0.01 | 0.83 | 0.84 | 0.70 | 0.04 | -0.02 | -0.05 | 0.617 | 0.639 | 90.73 | 18.4 |
| 14.5 | 0.12 | -0.06 | 0.26 | 0.00 | 0.01 | 0.02 | 0.66 | 0.78 | 0.63 | -0.01 | 0.01 | -0.01 | 0.634 | 0.543 | 79.84 | 14.6 |
| 15.0 | 0.30 | 0.08 | 0.48 | 0.01 | 0.00 | 0.00 | 0.63 | 0.66 | 0.67 | 0.01 | 0.00 | 0.00 | 0.706 | 0.462 | 70.24 | 10.3 |
| 15.5 | 0.36 | 0.16 | 0.46 | -0.04 | 0.01 | 0.00 | 0.73 | 0.65 | 0.75 | 0.00 | 0.00 | 0.00 | 0.744 | 0.476 | 74.77 | 9.4 |
| 16.0 | 0.37 | 0.21 | 0.45 | 0.01 | -0.02 | -0.01 | 0.62 | 0.58 | 0.68 | 0.00 | 0.00 | 0.00 | 0.727 | 0.431 | 69.84 | 8.6 |
| 16.5 | 0.47 | 0.28 | 0.52 | -0.01 | -0.01 | -0.02 | 0.60 | 0.55 | 0.61 | -0.01 | 0.00 | 0.01 | 0.757 | 0.387 | 64.73 | 6.8 |
| 17.0 | 0.53 | 0.35 | 0.63 | 0.01 | 0.00 | -0.02 | 0.64 | 0.54 | 0.69 | 0.00 | 0.00 | -0.01 | 0.808 | 0.387 | 66.60 | 5.8 |
| 17.5 | 0.55 | 0.39 | 0.61 | 0.03 | 0.00 | 0.00 | 0.70 | 0.48 | 0.68 | 0.02 | 0.00 | -0.01 | 0.813 | 0.380 | 67.47 | 5.5 |
| 18.0 | 0.53 | 0.47 | 0.62 | 0.00 | 0.01 | 0.00 | 0.69 | 0.49 | 0.75 | 0.00 | 0.00 | -0.02 | 0.831 | 0.388 | 70.76 | 5.2 |
| 18.5 | 0.50 | 0.49 | 0.55 | 0.00 | 0.01 | -0.01 | 0.65 | 0.46 | 0.68 | 0.01 | -0.01 | -0.01 | 0.806 | 0.370 | 69.46 | 5.2 |
| 19.0 | 0.53 | 0.58 | 0.58 | -0.01 | 0.00 | -0.01 | 0.58 | 0.44 | 0.64 | 0.01 | -0.01 | 0.01 | 0.824 | 0.335 | 64.51 | 4.2 |
| 19.5 | 0.48 | 0.53 | 0.57 | 0.00 | 0.01 | -0.01 | 0.60 | 0.54 | 0.65 | -0.01 | 0.00 | 0.00 | 0.811 | 0.365 | 72.19 | 5.0 |
| 20.0 | 0.52 | 0.57 | 0.52 | 0.00 | -0.01 | 0.00 | 0.50 | 0.49 | 0.57 | 0.00 | -0.01 | -0.01 | 0.803 | 0.324 | 65.69 | 4.3 |
| 20.5 | 0.58 | 0.56 | 0.51 | 0.01 | 0.01 | -0.01 | 0.53 | 0.55 | 0.53 | 0.00 | 0.01 | 0.00 | 0.812 | 0.331 | 68.86 | 4.3 |
| 21.0 | 0.54 | 0.55 | 0.56 | 0.01 | 0.00 | -0.01 | 0.52 | 0.50 | 0.54 | 0.00 | 0.01 | -0.02 | 0.809 | 0.321 | 68.39 | 4.2 |
| 21.5 | 0.56 | 0.53 | 0.58 | 0.00 | -0.01 | 0.00 | 0.43 | 0.39 | 0.50 | 0.00 | 0.01 | 0.00 | 0.796 | 0.278 | 60.62 | 3.6 |
| 22.0 | 0.54 | 0.56 | 0.55 | 0.01 | 0.00 | 0.00 | 0.48 | 0.41 | 0.47 | -0.01 | 0.00 | -0.01 | 0.795 | 0.284 | 63.44 | 3.7 |
| 22.5 | 0.53 | 0.56 | 0.54 | 0.01 | 0.00 | 0.00 | 0.45 | 0.37 | 0.47 | 0.01 | -0.01 | -0.01 | 0.786 | 0.274 | 62.56 | 3.7 |
| 23.0 | 0.55 | 0.62 | 0.54 | -0.01 | 0.01 | 0.01 | 0.40 | 0.37 | 0.40 | -0.01 | -0.02 | -0.01 | 0.795 | 0.246 | 57.35 | 3.1 |
| 23.5 | 0.59 | 0.62 | 0.55 | 0.00 | 0.01 | 0.01 | 0.35 | 0.38 | 0.39 | 0.00 | 0.00 | 0.01 | 0.803 | 0.234 | 55.67 | 2.8 |
| 24.0 | 0.61 | 0.62 | 0.57 | 0.00 | 0.00 | 0.01 | 0.36 | 0.37 | 0.33 | -0.01 | -0.01 | 0.00 | 0.806 | 0.220 | 53.46 | 2.6 |
| 24.5 | 0.62 | 0.64 | 0.61 | 0.00 | 0.00 | 0.00 | 0.36 | 0.33 | 0.33 | 0.00 | 0.00 | 0.01 | 0.818 | 0.208 | 51.62 | 2.3 |
| 25.0 | 0.62 | 0.68 | 0.62 | 0.00 | 0.00 | 0.00 | 0.37 | 0.34 | 0.31 | -0.01 | 0.00 | 0.01 | 0.824 | 0.204 | 51.69 | 2.2 |

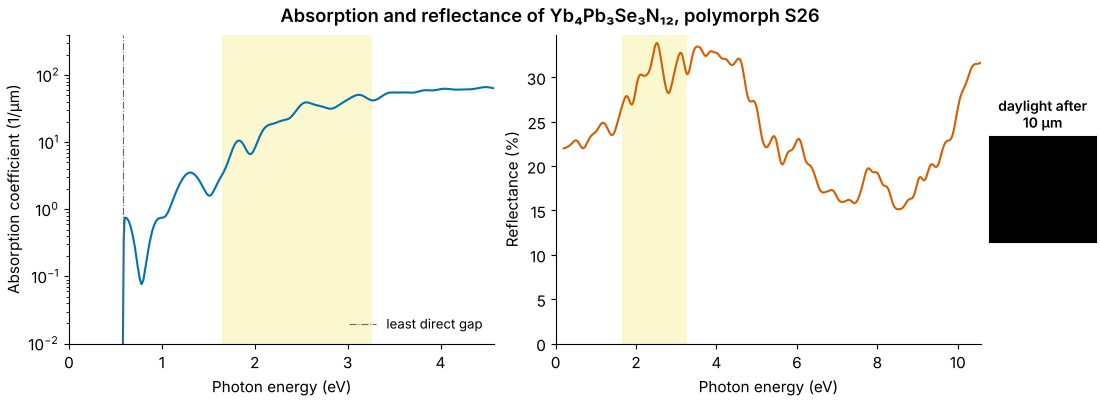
The absorption coefficient of the mean permittivity (left), and the reflectance face on as a mean over polarisations, smoothed by 0.05 eV (middle), moved down by 0.07 eV to HSE06's gap. Yellow marks the visible range. The square is the colour of daylight after 10 µm of the crystal, with no loss to reflection.

Daylight that has passed 10 µm of the crystal has the CIELAB coordinates L* 0, a* 0, b* 0, which is black. With no shift it has L* 0, a* 0, b* 0, which is black. Daylight and the eye are the CIE's standards, D65 and the observer of 1931.

These are the most prominent peaks of the mean ε₂ between bands below 11 eV, after smoothing by 0.1 eV. The shares are those of the transitions within 0.25 eV of each, by the shells on which they start and end.

| Energy (eV) | ε₂ | Largest shares |
| --- | --- | --- |
| 1.30 | 1.28 | N p → Yb f 34% and N p → Pb p 14% |
| 2.54 | 8.20 | Se p → Pb p 13%, Se p → N p 12% and N p → Pb p 11% |
| 3.06 | 7.92 | Se p → N p 12%, Se p → Pb p 12% and N p → Pb p 10% |
| 7.78 | 3.31 | N p → Yb d 19% and Se p → Yb d 13% |
| 10.00 | 3.86 | N p → N p 36% and N p → Yb d 12% |

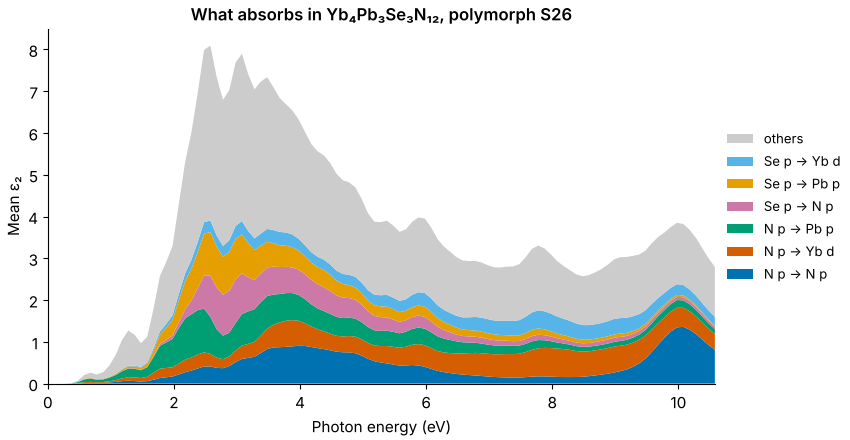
The mean ε₂, moved down by 0.07 eV to HSE06's gap, smoothed by 0.1 eV and split by the shells on which its transitions start and end. The shares are those at the coarser mesh's points, by the states' weights in the atoms' spheres.

#### Energy loss and films

A fast electron loses energy in proportion to −Im(1/ε), which peaks at a plasmon, where ε₁ passes through zero. A peak at which ε₁ stays far from zero comes from transitions between bands, and the main plasmon can lie above the range shown. Local fields, which are left out, move such peaks, and transitions above 30 eV count here only by their static part.

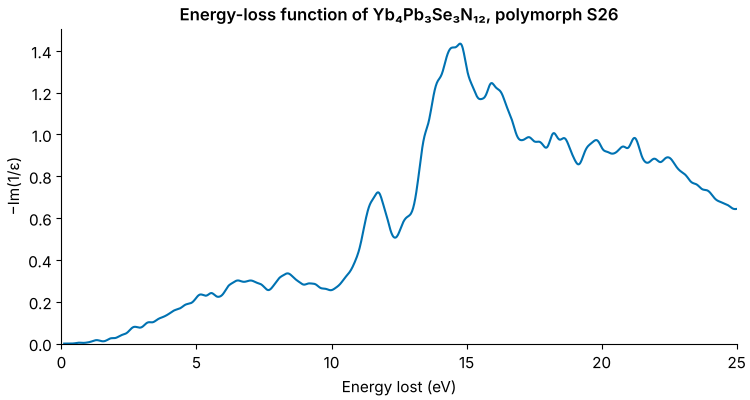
The loss function of the mean permittivity, as fast electrons would see it at small angles, moved down by 0.07 eV to HSE06's gap, smoothed by 0.1 eV.

| Peak (eV) | −Im(1/ε) | ε₁ there | ε₂ there |
| --- | --- | --- | --- |
| 11.72 | 0.72 | -0.05 | 1.33 |
| 14.76 | 1.43 | 0.15 | 0.65 |

A free-standing film of thickness d passes the share |(1 − r²) e^(iδ) / (1 − r² e^(2iδ))|² of the light, with r = (√ε − 1)/(√ε + 1) and δ = 2π √ε d/λ. The table gives it in %, for the mean permittivity.

| Wavelength (nm) | 50 nm | 200 nm | 1000 nm |
| --- | --- | --- | --- |
| 193 | 3.0 | 0.0 | 0.0 |
| 248 | 3.1 | 0.0 | 0.0 |
| 355 | 4.3 | 0.0 | 0.0 |
| 405 | 5.3 | 0.0 | 0.0 |
| 486 | 7.4 | 0.0 | 0.0 |
| 589 | 17.6 | 1.9 | 0.0 |
| 656 | 25.8 | 10.6 | 0.0 |
| 1064 | 42.5 | 45.3 | 7.5 |
| 1550 | 67.6 | 53.4 | 44.5 |
| 2500 | 83.4 | 38.9 | 48.8 |

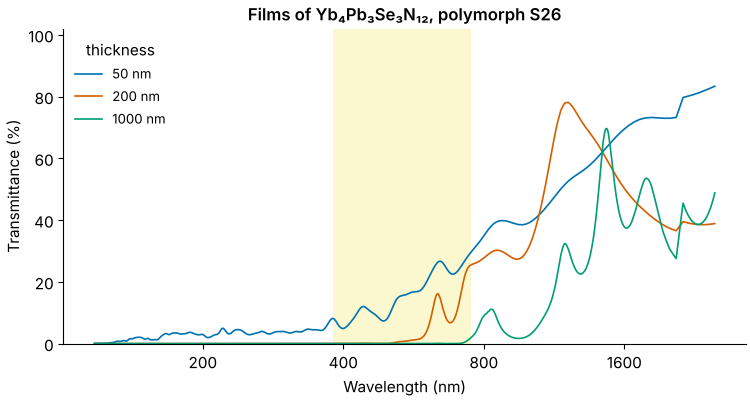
The transmittance of free-standing films of fine grains, with their interference fringes, moved down by 0.07 eV to HSE06's gap. Yellow marks the visible range.

#### Refractive index

Under the gap the principal indices are the roots of the tensor's eigenvalues, and the birefringence is the greatest less the least. The lattice's part, which lowers the index in the infrared, is left out.

| Wavelength (nm) | Least | Middle | Greatest | Mean | Birefringence |
| --- | --- | --- | --- | --- | --- |
| 5000 | 2.374 | 2.899 | 3.067 | 2.780 | 0.692 |

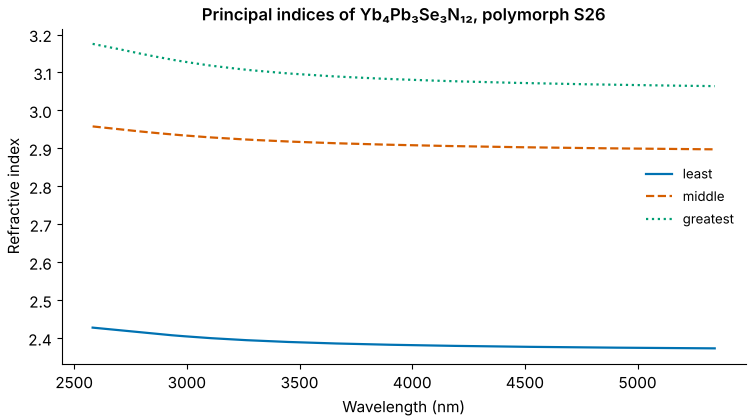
The three principal refractive indices where the crystal doesn't absorb by direct transitions, moved down by 0.07 eV to HSE06's gap. The lattice's part is left out.

#### Error bars

Each value was found again from the coarser mesh's spectrum, and with the gap raised by its own error bar. Its error bar is the root of the sum of the two changes' squares. That covers the sampling of the Brillouin zone alone, and not along a₃, where both meshes have the same count. The last column has each value with r²SCAN+rVV10+U's own gap, and so shows how much it hangs on the functional. Neither covers excitons, local fields or the lattice's motion.

|  | Finer mesh | Coarser mesh | Gap raised by its error bar | ± | Shifted by 0.13 eV | With no shift |
| --- | --- | --- | --- | --- | --- | --- |
| Mean electronic permittivity after the shift | 7.734 | 7.619 | 7.199 | 0.548 | 7.325 | 7.577 |
| Least principal permittivity | 5.590 | 5.708 | 5.289 | 0.324 | 5.360 | 5.506 |
| Greatest principal permittivity | 9.285 | 9.000 | 8.573 | 0.768 | 8.740 | 9.072 |
| Mean index at 5000 nm | 2.7802 | 2.7594 | 2.6772 | 0.1050 | 2.7013 | 2.7505 |
| Birefringence at 5000 nm without local fields | 0.6923 | 0.6103 | 0.6331 | 0.1011 | 0.6468 | 0.6750 |
| Energy at which absorption first reaches 1 per µm (eV) | 1.080 | 1.011 | 0.878 | 0.214 | 0.800 | 1.143 |
| Absorption 0.5 eV above the least direct gap (1/µm) | 1.00 | 2.48 | 1.28 | 1.51 | 1.21 | 1.07 |
| Absorption 1 eV above the least direct gap (1/µm) | 2.17 | 3.38 | 2.58 | 1.29 | 2.47 | 2.27 |
| Reflectance at 589 nm (%) | 30.57 | 32.14 | 27.38 | 3.55 | 25.99 | 29.80 |

The error bar of HSE06's gaps is the 0.2799 eV between its two meshes, and covers the mesh alone.

#### Limits

The r²SCAN+U run that starts HSE06 has a gap of 0.07 eV, against the spectrum's 0.28. It may have filled other orbitals of the open shell, so what rests on it is uncertain by about that difference.

The r²SCAN+U run that is the reference for spin–orbit coupling has a gap of 0.14 eV, against the spectrum's 0.28. It may have filled other orbitals of the open shell, so what rests on it is uncertain by about that difference.

The least gap is 0.38 eV under the least direct one, and absorption between the two, which needs a phonon, a turned spin or both, is left out.

The filling of the f shell comes from one start, and other fillings weren't searched here.

Carriers that heat excites across so narrow a gap are left out of the infrared index.

The band edges were sought only at the meshes' points, so the gaps are upper limits, which the error bars don't cover.

The shift rests on HSE06. Another hybrid can give another gap, which the error bars don't cover.

Local fields differ between the axes, so they can change the birefringence by far more than its error bar here. A self-consistent response to a field includes them, and this spectrum doesn't.

Gaussians at a few k-points give the absorption just above the edge as separate bumps, and what they spill under the least direct gap is cut from ε₂ but kept in ε₁. So the onset and any thin film's efficiency are rough.

Transitions within an open shell (d–d or f–f), which are weak but can set a crystal's colour, aren't described by independent electrons. Nor are the multiplets and the pull of a hole left in such a shell, so an edge that starts on one is rough.

The shift gives a least direct gap of 0.58 eV, below HSE06's own 0.885 at its few points, so the spectrum may start too low.

The search for the band edges left out the ground state's mesh and the spectrum's coarser one. With them r²SCAN+rVV10+U's gap is 0.14 eV, not 0.28 (51% narrower). HSE06's points miss an edge too, so its gap may also be too wide. The spectra and the other values, such as the onset, the colour and any mean, solar efficiency or gap with spin–orbit coupling, keep the first edges.

VASP, r²SCAN+rVV10+U's band edges on each set of k-points (eV; the other values and the pictures go by the last two sets alone)

| k-points | Valence top | Conduction bottom | Gap | Least direct gap |
| --- | --- | --- | --- | --- |
| the ground state's 9×7×2 | 2.640 at (0, 0.429, 0) | 2.776 at (0.444, 0, 0) | 0.137 | 0.647 at (0.444, 0, 0) |
| the spectrum's coarser 6×4×1 | 2.389 at (0.083, 0.375, 0) | 2.976 at (-0.417, 0.125, 0) | 0.586 | 0.778 at (-0.417, 0.125, 0) |
| its finer 8×6×1 | 2.548 at (0.062, 0.417, 0) | 2.825 at (-0.438, 0.083, 0) | 0.277 | 0.652 at (-0.438, 0.083, 0) |
| its further single points | 2.540 at (0, 0, 0) | 2.825 at (-0.438, 0.083, 0) | 0.285 | 0.652 at (-0.438, 0.083, 0) |
| all together | 2.640 | 2.776 | 0.137 | 0.647 |

```

mean index at 5000 nm: 2.790, not 2.780 (0.4% more)
local fields are still left out, and the other values, tables and pictures keep the first bands
```

Further known sources of error: the limited number of empty bands.

## Fermi surface and conduction of Yb4Pb3Se3N12 (S26)

The bands are VASP's, in r²SCAN, with a Hubbard U where the polymorph has one.

The values are those of state S26, which stands for the polymorph.

The cell, in Å, is the one relaxed in r²SCAN+rVV10, with 22 atoms. Tensors are in its Cartesian frame.

```
    3.9043    -0.0019     0.0055
   -0.0050     4.7046    -0.0166
   -0.1747    -0.1533    25.9223
```

The density was found in r²SCAN+U, in VASP, with plane waves to 500 eV on an 8×7×2 mesh. The density didn't settle in the first tries, of 100 and 200 steps. The energy was then minimised directly in 172 steps, and the iterations shown are a restart from those orbitals. 4 atoms start with a moment (opposed, as in the lowest of the calculated orders that fit this cell), and on the density's mesh the cell ends with 0.00 μB. The moments are kept fully ordered at every temperature. U − J is 5.5 eV on Yb, as fixed by matching HSE06's moment in this compound. The levels were then calculated on a 12×10×4 mesh, at 244 distinct points, and BoltzTraP2's Fourier series carried them to a 125×105×21 one. These are the levels of the 8 bands that come nearest to the Fermi level, in eV from VASP's value of it, at the 120 points where one is nearest.

| k | Band 111↑ | Band 112↑ | Band 113↑ | Band 114↑ | Band 111↓ | Band 112↓ | Band 113↓ | Band 114↓ |
| --- | --- | --- | --- | --- | --- | --- | --- | --- |
| (0.5, 0, 0) | −0.605 | 0.005 | 0.177 | 0.203 | −0.607 | 0.046 | 0.175 | 0.218 |
| (0.5, 0, 0.25) | −0.605 | 0.005 | 0.177 | 0.203 | −0.607 | 0.046 | 0.175 | 0.218 |
| (0.5, 0, 0.5) | −0.605 | 0.005 | 0.177 | 0.203 | −0.607 | 0.046 | 0.175 | 0.218 |
| (0, 0, 0) | −0.144 | 0.821 | 1.449 | 1.720 | −0.180 | 0.928 | 1.449 | 1.710 |
| (0, 0, 0.25) | −0.144 | 0.821 | 1.449 | 1.720 | −0.180 | 0.928 | 1.449 | 1.710 |
| (0, 0, 0.5) | −0.144 | 0.821 | 1.449 | 1.719 | −0.180 | 0.928 | 1.449 | 1.709 |
| (0.083, 0.5, 0) | −0.149 | 0.727 | 1.341 | 1.520 | −0.147 | 0.840 | 1.267 | 1.568 |
| (0.083, 0.5, 0.25) | −0.149 | 0.727 | 1.341 | 1.520 | −0.147 | 0.840 | 1.267 | 1.568 |
| (−0.083, 0.5, 0.25) | −0.149 | 0.727 | 1.341 | 1.520 | −0.147 | 0.840 | 1.267 | 1.568 |
| (0.083, 0.5, 0.5) | −0.149 | 0.727 | 1.341 | 1.520 | −0.147 | 0.840 | 1.267 | 1.568 |
| (0, 0.5, 0) | 0.168 | 0.661 | 0.942 | 1.070 | 0.173 | 0.765 | 0.851 | 1.170 |
| (0, 0.5, 0.25) | 0.168 | 0.661 | 0.942 | 1.070 | 0.173 | 0.765 | 0.851 | 1.170 |
| (0, 0.5, 0.5) | 0.168 | 0.661 | 0.942 | 1.070 | 0.173 | 0.765 | 0.851 | 1.170 |
| (0.083, 0, 0) | −0.191 | 0.823 | 1.487 | 1.759 | −0.226 | 0.936 | 1.487 | 1.711 |
| (0.083, 0, 0.25) | −0.191 | 0.823 | 1.487 | 1.759 | −0.226 | 0.936 | 1.487 | 1.711 |
| (−0.083, 0, 0.25) | −0.191 | 0.823 | 1.486 | 1.760 | −0.226 | 0.936 | 1.487 | 1.712 |
| (0.083, 0, 0.5) | −0.191 | 0.823 | 1.486 | 1.760 | −0.226 | 0.936 | 1.487 | 1.712 |
| (−0.417, 0.1, 0) | −0.491 | 0.218 | 0.585 | 0.806 | −0.499 | 0.229 | 0.599 | 0.879 |
| (−0.417, 0.1, 0.25) | −0.491 | 0.218 | 0.585 | 0.806 | −0.499 | 0.229 | 0.599 | 0.879 |
| (0.417, −0.1, 0.25) | −0.491 | 0.218 | 0.585 | 0.806 | −0.499 | 0.229 | 0.599 | 0.879 |
| (−0.417, 0.1, 0.5) | −0.491 | 0.218 | 0.585 | 0.806 | −0.499 | 0.229 | 0.599 | 0.879 |
| (0.417, 0.1, 0) | −0.501 | 0.237 | 0.577 | 0.801 | −0.496 | 0.251 | 0.606 | 0.877 |
| (0.417, 0.1, 0.25) | −0.501 | 0.237 | 0.577 | 0.801 | −0.496 | 0.251 | 0.606 | 0.877 |
| (−0.417, −0.1, 0.25) | −0.501 | 0.237 | 0.577 | 0.801 | −0.496 | 0.251 | 0.606 | 0.877 |
| (0.417, 0.1, 0.5) | −0.501 | 0.237 | 0.577 | 0.801 | −0.496 | 0.251 | 0.606 | 0.877 |
| (0.417, 0, 0) | −0.499 | 0.244 | 0.272 | 0.584 | −0.500 | 0.269 | 0.294 | 0.605 |
| (0.417, 0, 0.25) | −0.499 | 0.244 | 0.272 | 0.584 | −0.500 | 0.269 | 0.294 | 0.605 |
| (−0.417, 0, 0.25) | −0.499 | 0.244 | 0.272 | 0.584 | −0.500 | 0.269 | 0.294 | 0.605 |
| (0.417, 0, 0.5) | −0.499 | 0.244 | 0.272 | 0.584 | −0.500 | 0.269 | 0.294 | 0.605 |
| (0.083, 0.4, 0) | −0.256 | 0.735 | 1.421 | 1.578 | −0.246 | 0.845 | 1.360 | 1.596 |
| (0.083, 0.4, 0.25) | −0.256 | 0.735 | 1.421 | 1.578 | −0.246 | 0.845 | 1.360 | 1.596 |
| (−0.083, −0.4, 0.25) | −0.256 | 0.735 | 1.421 | 1.578 | −0.246 | 0.845 | 1.360 | 1.596 |
| (0.083, 0.4, 0.5) | −0.256 | 0.735 | 1.421 | 1.578 | −0.246 | 0.845 | 1.360 | 1.596 |
| (0, 0.4, 0) | −0.251 | 0.723 | 1.225 | 1.291 | −0.249 | 0.826 | 1.168 | 1.339 |
| (0, 0.4, 0.25) | −0.251 | 0.723 | 1.225 | 1.291 | −0.249 | 0.826 | 1.168 | 1.339 |
| (0, −0.4, 0.25) | −0.251 | 0.723 | 1.225 | 1.291 | −0.249 | 0.826 | 1.168 | 1.339 |
| (0, 0.4, 0.5) | −0.251 | 0.723 | 1.225 | 1.291 | −0.249 | 0.826 | 1.168 | 1.339 |
| (−0.083, 0.4, 0) | −0.251 | 0.735 | 1.416 | 1.554 | −0.253 | 0.845 | 1.358 | 1.572 |
| (−0.083, 0.4, 0.25) | −0.251 | 0.735 | 1.416 | 1.554 | −0.253 | 0.845 | 1.358 | 1.572 |
| (0.083, −0.4, 0.25) | −0.251 | 0.735 | 1.416 | 1.554 | −0.253 | 0.845 | 1.358 | 1.572 |
| (−0.083, 0.4, 0.5) | −0.251 | 0.735 | 1.416 | 1.554 | −0.253 | 0.845 | 1.358 | 1.572 |
| (0.5, 0.1, 0) | −0.483 | 0.284 | 0.614 | 0.633 | −0.482 | 0.294 | 0.603 | 0.809 |
| (0.5, 0.1, 0.25) | −0.483 | 0.284 | 0.614 | 0.633 | −0.482 | 0.294 | 0.603 | 0.809 |
| (0.5, −0.1, 0.25) | −0.483 | 0.284 | 0.614 | 0.633 | −0.482 | 0.294 | 0.603 | 0.809 |
| (0.5, 0.1, 0.5) | −0.483 | 0.284 | 0.614 | 0.633 | −0.482 | 0.294 | 0.603 | 0.809 |
| (0.167, 0, 0) | −0.327 | 0.821 | 1.547 | 1.603 | −0.365 | 0.939 | 1.537 | 1.600 |
| (0.167, 0, 0.25) | −0.327 | 0.821 | 1.547 | 1.603 | −0.365 | 0.939 | 1.537 | 1.600 |
| (−0.167, 0, 0.25) | −0.327 | 0.821 | 1.547 | 1.603 | −0.365 | 0.939 | 1.537 | 1.599 |
| (0.167, 0, 0.5) | −0.327 | 0.821 | 1.547 | 1.603 | −0.365 | 0.939 | 1.537 | 1.600 |
| (0.5, 0.2, 0) | −0.405 | 0.731 | 1.129 | 1.435 | −0.398 | 0.830 | 1.119 | 1.456 |
| (0.5, 0.2, 0.25) | −0.405 | 0.731 | 1.129 | 1.435 | −0.398 | 0.830 | 1.119 | 1.456 |
| (0.5, −0.2, 0.25) | −0.405 | 0.731 | 1.129 | 1.435 | −0.398 | 0.830 | 1.119 | 1.456 |
| (0.5, 0.2, 0.5) | −0.405 | 0.731 | 1.129 | 1.435 | −0.398 | 0.830 | 1.119 | 1.456 |
| (0, 0.1, 0) | −0.400 | 0.808 | 1.489 | 1.714 | −0.426 | 0.917 | 1.489 | 1.693 |
| (0, 0.1, 0.25) | −0.400 | 0.808 | 1.489 | 1.714 | −0.426 | 0.917 | 1.489 | 1.692 |
| (0, −0.1, 0.25) | −0.400 | 0.808 | 1.489 | 1.714 | −0.426 | 0.917 | 1.489 | 1.692 |
| (0, 0.1, 0.5) | −0.400 | 0.808 | 1.489 | 1.714 | −0.426 | 0.917 | 1.489 | 1.692 |
| (−0.083, 0.1, 0) | −0.434 | 0.809 | 1.519 | 1.758 | −0.465 | 0.922 | 1.519 | 1.701 |
| (−0.083, 0.1, 0.25) | −0.434 | 0.809 | 1.519 | 1.758 | −0.465 | 0.922 | 1.519 | 1.702 |
| (0.083, −0.1, 0.25) | −0.434 | 0.809 | 1.519 | 1.757 | −0.465 | 0.922 | 1.520 | 1.701 |
| (−0.083, 0.1, 0.5) | −0.434 | 0.809 | 1.519 | 1.758 | −0.465 | 0.922 | 1.520 | 1.701 |
| (0.083, 0.1, 0) | −0.443 | 0.809 | 1.532 | 1.771 | −0.466 | 0.923 | 1.533 | 1.704 |
| (0.083, 0.1, 0.25) | −0.443 | 0.809 | 1.532 | 1.771 | −0.466 | 0.923 | 1.532 | 1.704 |
| (−0.083, −0.1, 0.25) | −0.443 | 0.809 | 1.532 | 1.772 | −0.466 | 0.923 | 1.532 | 1.705 |
| (0.083, 0.1, 0.5) | −0.443 | 0.809 | 1.532 | 1.771 | −0.466 | 0.923 | 1.532 | 1.705 |
| (−0.333, 0.1, 0) | −0.503 | 0.460 | 0.694 | 0.851 | −0.530 | 0.481 | 0.705 | 0.926 |
| (−0.333, 0.1, 0.25) | −0.503 | 0.460 | 0.694 | 0.851 | −0.530 | 0.481 | 0.705 | 0.926 |
| (0.333, −0.1, 0.25) | −0.503 | 0.460 | 0.694 | 0.851 | −0.530 | 0.481 | 0.705 | 0.926 |
| (−0.333, 0.1, 0.5) | −0.503 | 0.460 | 0.694 | 0.851 | −0.530 | 0.481 | 0.705 | 0.926 |
| (0.417, 0.2, 0) | −0.480 | 0.732 | 0.861 | 1.374 | −0.471 | 0.792 | 0.905 | 1.379 |
| (0.417, 0.2, 0.25) | −0.480 | 0.732 | 0.861 | 1.374 | −0.471 | 0.792 | 0.905 | 1.379 |
| (−0.417, −0.2, 0.25) | −0.480 | 0.732 | 0.861 | 1.374 | −0.471 | 0.792 | 0.905 | 1.379 |
| (0.417, 0.2, 0.5) | −0.480 | 0.732 | 0.861 | 1.374 | −0.471 | 0.792 | 0.905 | 1.379 |
| (−0.417, 0.2, 0) | −0.474 | 0.730 | 0.842 | 1.366 | −0.473 | 0.776 | 0.895 | 1.361 |
| (−0.417, 0.2, 0.25) | −0.474 | 0.730 | 0.842 | 1.366 | −0.473 | 0.776 | 0.895 | 1.361 |
| (0.417, −0.2, 0.25) | −0.474 | 0.730 | 0.842 | 1.366 | −0.473 | 0.776 | 0.895 | 1.361 |
| (−0.417, 0.2, 0.5) | −0.474 | 0.730 | 0.842 | 1.366 | −0.473 | 0.776 | 0.895 | 1.361 |
| (0.333, 0, 0) | −0.475 | 0.709 | 0.830 | 0.942 | −0.478 | 0.821 | 0.849 | 0.918 |
| (0.333, 0, 0.25) | −0.475 | 0.709 | 0.830 | 0.942 | −0.478 | 0.821 | 0.849 | 0.918 |
| (−0.333, 0, 0.25) | −0.475 | 0.709 | 0.830 | 0.942 | −0.478 | 0.821 | 0.849 | 0.918 |
| (0.333, 0, 0.5) | −0.475 | 0.709 | 0.830 | 0.942 | −0.478 | 0.821 | 0.849 | 0.918 |
| (0.333, 0.1, 0) | −0.536 | 0.479 | 0.697 | 0.847 | −0.527 | 0.505 | 0.712 | 0.927 |
| (0.333, 0.1, 0.25) | −0.536 | 0.479 | 0.697 | 0.847 | −0.527 | 0.505 | 0.712 | 0.927 |
| (−0.333, −0.1, 0.25) | −0.536 | 0.479 | 0.697 | 0.847 | −0.527 | 0.505 | 0.712 | 0.927 |
| (0.333, 0.1, 0.5) | −0.536 | 0.479 | 0.697 | 0.847 | −0.527 | 0.505 | 0.712 | 0.927 |
| (0.5, 0.3, 0) | −0.499 | 0.743 | 1.788 | 1.893 | −0.486 | 0.842 | 1.706 | 1.788 |
| (0.5, 0.3, 0.25) | −0.499 | 0.743 | 1.789 | 1.893 | −0.486 | 0.842 | 1.706 | 1.788 |
| (0.5, −0.3, 0.25) | −0.499 | 0.743 | 1.788 | 1.894 | −0.486 | 0.842 | 1.706 | 1.788 |
| (0.5, 0.3, 0.5) | −0.499 | 0.743 | 1.788 | 1.893 | −0.486 | 0.842 | 1.706 | 1.788 |
| (0.25, 0, 0) | −0.495 | 0.796 | 1.422 | 1.571 | −0.529 | 0.912 | 1.424 | 1.572 |
| (0.25, 0, 0.25) | −0.495 | 0.796 | 1.422 | 1.571 | −0.529 | 0.912 | 1.424 | 1.571 |
| (−0.25, 0, 0.25) | −0.495 | 0.796 | 1.422 | 1.571 | −0.529 | 0.912 | 1.424 | 1.572 |
| (0.25, 0, 0.5) | −0.495 | 0.796 | 1.422 | 1.571 | −0.529 | 0.912 | 1.424 | 1.572 |
| (0.167, 0.1, 0) | −0.525 | 0.803 | 1.625 | 1.786 | −0.571 | 0.923 | 1.622 | 1.692 |
| (0.167, 0.1, 0.25) | −0.525 | 0.803 | 1.625 | 1.787 | −0.571 | 0.923 | 1.621 | 1.693 |
| (−0.167, −0.1, 0.25) | −0.525 | 0.803 | 1.625 | 1.786 | −0.571 | 0.923 | 1.621 | 1.692 |
| (0.167, 0.1, 0.5) | −0.525 | 0.803 | 1.624 | 1.786 | −0.571 | 0.923 | 1.621 | 1.694 |
| (−0.167, 0.1, 0) | −0.536 | 0.805 | 1.595 | 1.785 | −0.574 | 0.922 | 1.592 | 1.689 |
| (−0.167, 0.1, 0.25) | −0.536 | 0.805 | 1.594 | 1.785 | −0.574 | 0.922 | 1.591 | 1.690 |
| (0.167, −0.1, 0.25) | −0.536 | 0.805 | 1.595 | 1.785 | −0.574 | 0.922 | 1.592 | 1.689 |
| (−0.167, 0.1, 0.5) | −0.536 | 0.805 | 1.594 | 1.786 | −0.574 | 0.922 | 1.591 | 1.690 |
| (0.25, 0.1, 0) | −0.538 | 0.771 | 1.190 | 1.327 | −0.567 | 0.887 | 1.197 | 1.327 |
| (0.25, 0.1, 0.25) | −0.538 | 0.771 | 1.190 | 1.327 | −0.567 | 0.887 | 1.197 | 1.327 |
| (−0.25, −0.1, 0.25) | −0.538 | 0.771 | 1.190 | 1.327 | −0.567 | 0.887 | 1.197 | 1.327 |
| (0.25, 0.1, 0.5) | −0.538 | 0.771 | 1.190 | 1.327 | −0.567 | 0.887 | 1.197 | 1.327 |
| (0.417, 0.3, 0) | −0.556 | 0.745 | 1.749 | 1.882 | −0.546 | 0.844 | 1.690 | 1.755 |
| (0.417, 0.3, 0.25) | −0.556 | 0.745 | 1.749 | 1.883 | −0.546 | 0.844 | 1.690 | 1.755 |
| (−0.417, −0.3, 0.25) | −0.556 | 0.745 | 1.749 | 1.882 | −0.546 | 0.844 | 1.690 | 1.755 |
| (0.417, 0.3, 0.5) | −0.556 | 0.745 | 1.749 | 1.883 | −0.546 | 0.844 | 1.690 | 1.755 |
| (−0.417, 0.3, 0) | −0.560 | 0.747 | 1.666 | 1.905 | −0.547 | 0.843 | 1.673 | 1.690 |
| (−0.417, 0.3, 0.25) | −0.560 | 0.747 | 1.666 | 1.906 | −0.547 | 0.843 | 1.673 | 1.690 |
| (0.417, −0.3, 0.25) | −0.560 | 0.747 | 1.666 | 1.905 | −0.547 | 0.843 | 1.673 | 1.690 |
| (−0.417, 0.3, 0.5) | −0.560 | 0.747 | 1.666 | 1.906 | −0.547 | 0.843 | 1.673 | 1.690 |
| (−0.25, 0.1, 0) | −0.589 | 0.773 | 1.161 | 1.325 | −0.571 | 0.885 | 1.166 | 1.320 |
| (−0.083, 0.3, 0) | −0.571 | 0.754 | 1.584 | 1.767 | −0.578 | 0.866 | 1.564 | 1.652 |
| (−0.25, 0.1, 0.25) | −0.589 | 0.773 | 1.161 | 1.325 | −0.571 | 0.885 | 1.166 | 1.320 |
| (−0.083, 0.3, 0.25) | −0.571 | 0.754 | 1.584 | 1.767 | −0.578 | 0.866 | 1.564 | 1.652 |
| (0.083, −0.3, 0.25) | −0.571 | 0.754 | 1.584 | 1.767 | −0.578 | 0.866 | 1.564 | 1.652 |
| (−0.083, 0.3, 0.5) | −0.571 | 0.754 | 1.584 | 1.767 | −0.578 | 0.866 | 1.564 | 1.652 |
| (0.25, −0.1, 0.25) | −0.589 | 0.773 | 1.161 | 1.325 | −0.572 | 0.885 | 1.166 | 1.320 |

For the density VASP printed:

```
       N       E                     dE             d eps       ncg     rms          rms(c)
DAV:   1    -0.475577742065E+03   -0.47558E+03   -0.11570E-04 30075   0.367E-02    0.378E-02
DAV:   2    -0.475577741851E+03    0.21343E-06   -0.16121E-05 31245   0.351E-02    0.370E-02
DAV:   3    -0.475577741741E+03    0.11084E-06   -0.55418E-06 29025   0.195E-02    0.379E-02
DAV:   4    -0.475577742522E+03   -0.78090E-06   -0.35409E-06 27810   0.210E-02    0.418E-02
DAV:   5    -0.475577742220E+03    0.30170E-06   -0.25230E-06 27390   0.258E-02
   1 F= -.47557774E+03 E0= -.47557656E+03  d E =-.236393E-02  mag=     0.0039
```

### The Fermi surface

Counting the electrons on the fine mesh at 300 K puts the Fermi level +78 meV from VASP's. The sheets are:

| Band | Share of the zone filled | States per eV and cell | Speed (10⁶ m/s) | Width (eV) |
| --- | --- | --- | --- | --- |
| 111↑ | 0.993 | 0.0755 | 0.40 | 1.09 |
| 112↑ | 0.008 | 0.121 | 0.27 | 0.82 |
| 111↓ | 0.993 | 0.0757 | 0.41 | 1.11 |
| 112↓ | 0.005 | 0.114 | 0.21 | 0.89 |

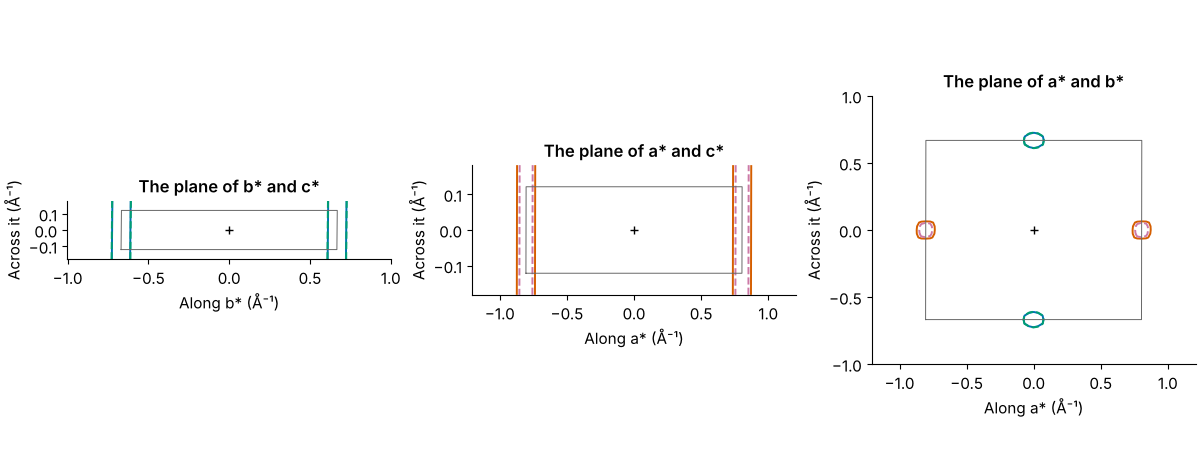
The Fermi surface of Yb4Pb3Se3N12 (S26), cut by three planes through Γ, which the cross marks. The grey outline is one cell of the reciprocal lattice, whose a*, b* and c* lie along the Cartesian directions (1.00, 0.00, 0.01), (0.00, 1.00, 0.01) and (0.00, 0.00, 1.00). A long, thin plane is stretched, so its two axes have different scales. Colours tell the bands apart. Dashed lines are those of spin ↓.

### Conduction

With one time τ between collisions, σ/τ = e² ∑ vv (−∂f/∂E) over a unit volume. At 300 K, in 10¹⁹ S/(m s), it is:

```
    0.556    -0.016     0.001
   -0.016     0.766    -0.003
    0.001    -0.003     0.000
```

Each principal value gives a plasma energy ħ√(σ/τε₀). With one free path λ instead, σ/λ is the same sum with each term over its speed. In 10¹⁴ S/m² it is:

```
    0.173    -0.005     0.000
   -0.005     0.216    -0.001
    0.000    -0.001     0.000
```

4 bands cross the Fermi level, with 0.018 states per eV and atom and a root mean square speed of 0.32×10⁶ m/s. The unscreened plasma energies along the principal axes are under 0.01, 0.52 and 0.61 eV. The product of the resistivity and the free path is 770×10⁻¹⁶ Ω m², the inverse of the mean σ/λ, which is for grains side by side.

| T (K) | Fermi level (meV) | States per eV and atom | σ/τ (S/(m s)) | σ/τ on the coarser mesh | S (μV/K) | S on the coarser mesh |
| --- | --- | --- | --- | --- | --- | --- |
| 300 | +78 | 0.0178 | 4.41×10¹⁸ | 4.46×10¹⁷ | +0.3 | −14.4 |
| 600 | +64 | 0.0172 | 5.47×10¹⁸ | 1.48×10¹⁸ | −14.6 | −20.4 |
| 900 | +52 | 0.0187 | 7.14×10¹⁸ | 2.91×10¹⁸ | −20.2 | −32.3 |

### Limits

The crystal conducts over twenty times worse along (0.00, 0.00, 1.00) than across it, so band transport hardly applies that way. Spin–orbit coupling is left out, though it's strong in the open f shell of Yb. So the moments are of spin alone, and wherever f states carry the current these values may be off by far more than their error bars. That shell's filling is the one in which the run settled, and wasn't compared with others. A mesh twice as coarse, on the same density, changes the mean σ/τ by 90%, and a Fourier series smooths the places where bands cross. Spin–orbit coupling is left out. The time between collisions wasn't calculated, since that needs the coupling to phonons, so no resistivity is predicted. One time for all carriers often gives a metal's Seebeck coefficient the wrong sign.

